# Simulated properties of Cs3ReS3F, polymorph S1

The nominal charges in Cs3ReS3F are Cs +1, Re +4, S -2 and F -1. A structure search gave the polymorphs and their orderings their names. “The learned potential” is the interatomic potential of that search. Our DFT code, like VASP, is a plane-wave DFT code. r²SCAN+EpsX is a hybrid whose share of exact exchange is set by the crystal's calculated ε∞. These logs supplement a report on the compound, whose other calculations supply the inputs that aren't derived here.

S1, an ordered state, as relaxed in r²SCAN+rVV10 with no U, in fractional coordinates:
Cmc21; a 7.940, b 16.717, c 14.958, α 90.0, β 90.0, γ 90.0
Cs 4a 0.000 0.116 0.509
Cs 4a 0.500 0.374 0.396
Cs 4a 0.000 0.060 0.154
Cs 4a 0.500 0.098 0.479
Cs 4a 0.500 0.093 0.173
Cs 4a 0.500 0.129 0.929
Re 8b 0.147 0.281 0.202
S 8b 0.219 0.203 0.314
S 8b 0.215 0.232 0.071
S 8b 0.215 0.407 0.218
F 8b 0.742 0.476 0.506
Cs has 8 S/F at 2.91–3.97 Å; Re has 3 S at 2.19–2.20 Å; Re–Re contacts of 2.34 Å.
By those neighbours, the Cs polyhedra share corners, edges and faces with one another and form a three-dimensional network; no two Re share an anion. All the bonds between cations and anions together form a three-dimensional network.

A calculation below may use another cell or other axes, or relax the structure again.

## Magnetism of Cs3ReS3F, polymorph S1

These runs look for the magnetic ground state. They fix a Hubbard U, try several fillings of the open shells, and go on to compare spin orders where there are any to compare.

Starting structure, polymorph S1, as r²SCAN+rVV10 relaxed it
atoms  volume (Å³ an atom)
32     31.022

Our DFT code, linear response in r²SCAN+U, polymorph S1, in a first state, with U in = Re 4.0 eV, cell repeated 1×1×1
Crystal: 32 atoms, lattice volume = 992.709 Å³
Re (atom 28 and its equivalents): n₀ = 5.7636, χ₀ = -0.8018 eV⁻¹, χ = -0.2282 eV⁻¹, U = 3.088 eV
Re (atom 29 and its equivalents): n₀ = 5.7636, χ₀ = -0.8018 eV⁻¹, χ = -0.2284 eV⁻¹, U = 3.084 eV

Our DFT code, linear response in r²SCAN+U, polymorph S1, in the lowest state of the search below, with U in = Re 3.09 eV, cell repeated 1×1×1
Crystal: 32 atoms, lattice volume = 992.709 Å³
Re (atom 28 and its equivalents): n₀ = 5.7536, χ₀ = -0.8064 eV⁻¹, χ = -0.2286 eV⁻¹, U = 3.082 eV
Re (atom 29 and its equivalents): n₀ = 5.7536, χ₀ = -0.8064 eV⁻¹, χ = -0.2286 eV⁻¹, U = 3.082 eV

U by element, polymorph S1. The U used comes from the state before the last search, as the mean over that element's sites, and the last column is how far it moves when recalculated in that search's lowest state
element  U used (eV)  from             change (eV)
Re       3.09         linear response  -0.01

Occupation-matrix control in r²SCAN+U, polymorph S1, Re with 3 electrons: 12 of 12 starts converged, and the lowest 12 end within 1 meV an ion of each other
above lowest (eV an ion)  gap (eV)  moments (μB)
0.0000                    1.66      Re |m| 0.00 to 0.00

Our DFT code, U-ramping in r²SCAN+U, polymorph S1 (some columns)
ramp step   1: up U = 0.0000 eV  F+E_penalty+E_count = -125899.40367368 eV  (n_scf = 20, accepted)
ramp step   2: up U = 0.2500 eV  F+E_penalty+E_count = -125898.20003892 eV  (n_scf = 9, accepted)
ramp step   3: up U = 0.5000 eV  F+E_penalty+E_count = -125896.99706013 eV  (n_scf = 9, accepted)
ramp step   4: up U = 1.0000 eV  F+E_penalty+E_count = -125894.59315304 eV  (n_scf = 10, accepted)
ramp step   5: up U = 1.5000 eV  F+E_penalty+E_count = -125892.19212907 eV  (n_scf = 10, accepted)
ramp step   6: up U = 2.2500 eV  F+E_penalty+E_count = -125888.59643624 eV  (n_scf = 10, accepted)
ramp step   7: up U = 3.0000 eV  F+E_penalty+E_count = -125885.00844879 eV  (n_scf = 10, accepted)
ramp step   8: up U = 3.0900 eV  F+E_penalty+E_count = -125884.57845012 eV  (n_scf = 8, accepted)

The routes to the ground state at that U, polymorph S1. Each is named for its start, which the run is free to leave. The fillings tried have the nominal charge's count of electrons, or one within an electron of it. Where none of them beat the state that the search began with, an element's lowest filling is that state's
route                          E (eV)         gap (eV)  moments (μB)
lowest of all                  -125884.59223  1.652     Re +0.33,-0.33,-0.33,+0.33
each element's lowest filling  -125884.57844  1.66      Re +0.00,-0.00,-0.00,+0.00
Our code's search              -125884.59223  1.652     Re +0.33,-0.33,-0.33,+0.33
U-ramping                      -125884.57845  1.659     Re +0.00,-0.00,-0.00,+0.00

The state that goes on, after relaxation of the cell and atoms in r²SCAN+U+D4, polymorph S1
state      atoms  volume (Å³ an atom)  space group  E (eV)         gap (eV)  moments (μB)
filling 1  32     31.696               Cmc2_1       -125886.66634  1.672     Re +0.00,-0.00,-0.00,+0.00
The search's lowest state had opposed moments, which were turned parallel for this relaxation. The state that goes on has next to none, so it may lie above one that keeps them.

The lowest order after its own relaxation in r²SCAN+U+D4, polymorph S1
state         atoms  volume (Å³ an atom)  space group  E (eV)         gap (eV)  moments (μB)
lowest order  32     31.696               Cmc2_1       -125886.66634  1.672     Re +0.00,-0.00,-0.00,+0.00

Our DFT code, high-frequency dielectric tensor by linear response in HSE06, polymorph S1, and the hybrid's share of exact exchange
  3.592    0.001   -0.000
  0.001    3.494   -0.000
 -0.000   -0.000    3.378
3 / trace = 3 / 10.464 = 0.287
Our DFT code warned that the k-mesh looks too coarse for this response.

On the structure relaxed in r2SCAN+EpsX+D4, polymorph S1 (32 atoms, Cmc2_1, 31.227 Å³ an atom). The gaps are between the points of a coarse k-mesh, and so are upper limits
method and order              E (eV)         gap (eV)  net moment (μB)  moments (μB)
r2SCAN+EpsX+D4, lowest order  -125880.98782  3.188     0.0              Re +0.00,-0.00,-0.00,+0.00
HSE06+D4, lowest order        -125685.29509  2.141     0.0              Re +0.00,-0.00,-0.00,+0.00

Our DFT code, polymorph S1: the final runs once more, on the same structure and k-mesh, started with large moments
method          seeded Σ|m| (μB)  largest site moment (μB)  net moment (μB)  gap (eV)  E (eV)        above the earlier run (meV a cell)
r2SCAN+EpsX+D4  12.0              0.00                      0.00             3.188     -125880.9878  0
HSE06+D4        12.0              0.00                      0.00             2.141     -125685.2951  0

### Limits

An order is the lowest only among the collinear ones that were tried, and on the one state of the open shells that they started from. Any temperature is for classical spins with fitted couplings. For an open f shell that isn't half filled, those leave out the shell's large anisotropy, and the temperature is no prediction.

## Charges and bonding of Cs3ReS3F in polymorph S1

It is one ordered structure, in space group Cmc21.

Bader's analysis divides space at the surfaces across which the electron density has no gradient, so that each nucleus has a basin. The basins were found in the density of all electrons, rebuilt from the projector-augmented waves, with the weights of Yu and Trinkle in critic2. The smooth valence density was then added up in them, since a grid can't resolve the cusps at the nuclei.

The cell has 32 atoms, and these vectors in Å, which fix the axes x, y and z and all fractional coordinates: a₁ = (-7.9396, 0.0000, 0.0023); a₂ = (3.9680, 0.0000, -8.3598); a₃ = (0.0000, -14.9584, 0.0000). The density is that of r²SCAN+rVV10 in VASP at 600 eV, on a 3×2×1 mesh of k-points, and is tabulated on a grid of 120×144×216 points.

```
       N       E                     dE             d eps       ncg     rms          rms(c)
DAV:   1    -0.684173556018E+03   -0.68417E+03   -0.87422E+00  1408   0.106E+01    0.344E+01
DAV:   2    -0.684020240270E+03    0.15332E+00   -0.59606E-01  1960   0.427E+00    0.299E+01
DAV:   3    -0.684214657088E+03   -0.19442E+00   -0.95845E-01  1720   0.362E+00    0.103E+01
DAV:   4    -0.684139208153E+03    0.75449E-01   -0.99186E-01  1816   0.399E+00    0.419E+00
DAV:   5    -0.684006563246E+03    0.13264E+00   -0.28643E-01  1560   0.216E+00    0.287E+00
DAV:   6    -0.684001026568E+03    0.55367E-02   -0.55678E-02  1784   0.107E+00    0.867E-01
DAV:   7    -0.683998661524E+03    0.23650E-02   -0.14529E-02  1776   0.549E-01    0.522E-01
DAV:   8    -0.683999030102E+03   -0.36858E-03   -0.26475E-03  1848   0.164E-01    0.280E-01
DAV:   9    -0.683998847496E+03    0.18261E-03   -0.61021E-04  1816   0.107E-01    0.311E-01
DAV:  10    -0.683998839367E+03    0.81291E-05   -0.24293E-04  1696   0.572E-02    0.925E-02
DAV:  11    -0.683998834235E+03    0.51313E-05   -0.54613E-05  1352   0.290E-02
   1 F= -.68399883E+03 E0= -.68399883E+03  d E =-.457598E-46
```

This is critic2's table, with the atoms in order of atomic number. Volumes are in bohr³, each of 0.14818 Å³. The last column has the valence electrons in each basin, and the columns cp, ncp and mult, which label the sites, aren't used. Nor are Pop and Lap, the sums of the whole density and its Laplacian, which the cusps spoil.

```
* Integrated atomic properties
# Integrable properties 1 to 4
# Id   cp   ncp   Name  Z   mult     Volume            Pop             Lap          electrons
  1    1    1      F    9   --   1.28034335E+02  9.87387882E+00 -1.38570653E+00  7.88310737E+00
  2    2    1      F    9   --   1.28056961E+02  9.88999662E+00 -7.29216727E-01  7.88308187E+00
  3    3    1      F    9   --   1.28034335E+02  9.87387882E+00 -1.38570653E+00  7.88310737E+00
  4    4    1      F    9   --   1.28056961E+02  9.88999662E+00 -7.29216727E-01  7.88308187E+00
  5    5    2      S    16  --   2.42248459E+02  1.67933962E+01  1.98822886E-01  6.87197201E+00
  6    6    3      S    16  --   2.07078711E+02  1.66560280E+01  2.58391644E-01  6.85898876E+00
  7    7    4      S    16  --   2.35738914E+02  1.67371877E+01 -5.13844565E-01  6.86807884E+00
  8    8    2      S    16  --   2.41736365E+02  1.69157167E+01 -4.13793238E-01  6.87076535E+00
  9    9    4      S    16  --   2.36406191E+02  1.72118087E+01  3.75272518E+00  6.87061164E+00
  10   10   3      S    16  --   2.06842854E+02  1.68385614E+01 -5.71260427E+00  6.85836089E+00
  11   11   4      S    16  --   2.36406191E+02  1.72118087E+01  3.75272518E+00  6.87061164E+00
  12   12   3      S    16  --   2.06842854E+02  1.68385614E+01 -5.71260427E+00  6.85836089E+00
  13   13   2      S    16  --   2.41736365E+02  1.69157167E+01 -4.13793239E-01  6.87076535E+00
  14   14   4      S    16  --   2.35738914E+02  1.67371877E+01 -5.13844565E-01  6.86807884E+00
  15   15   2      S    16  --   2.42248459E+02  1.67933962E+01  1.98822886E-01  6.87197201E+00
  16   16   3      S    16  --   2.07078711E+02  1.66560280E+01  2.58391644E-01  6.85898876E+00
  17   17   5      Cs   55  --   2.49233141E+02  5.32984557E+01  1.07462561E+00  8.16340675E+00
  18   18   6      Cs   55  --   2.52923766E+02  5.22165770E+01 -1.34257466E+00  8.16387339E+00
  19   19   7      Cs   55  --   2.40767267E+02  5.33594044E+01  3.96612436E+00  8.17178075E+00
  20   20   8      Cs   55  --   2.55490905E+02  5.20772328E+01  7.22411956E-01  8.15285392E+00
  21   21   9      Cs   55  --   2.50512139E+02  5.21529965E+01 -4.43354024E-01  8.17698144E+00
  22   22   8      Cs   55  --   2.55490905E+02  5.20772328E+01  7.22411956E-01  8.15285392E+00
  23   23   10     Cs   55  --   2.29321335E+02  5.22439201E+01  8.88396523E-01  8.17225965E+00
  24   24   9      Cs   55  --   2.50512139E+02  5.21529965E+01 -4.43354024E-01  8.17698144E+00
  25   25   10     Cs   55  --   2.29321335E+02  5.22439201E+01  8.88396522E-01  8.17225965E+00
  26   26   6      Cs   55  --   2.52923766E+02  5.22165770E+01 -1.34257466E+00  8.16387339E+00
  27   27   5      Cs   55  --   2.49233141E+02  5.32984557E+01  1.07462561E+00  8.16340675E+00
  28   28   7      Cs   55  --   2.40767267E+02  5.33594044E+01  3.96612436E+00  8.17178075E+00
  29   29   11     Re   75  --   1.22611685E+02  6.98187455E+01  9.72073373E+00  1.40171601E+01
  30   30   11     Re   75  --   1.22563203E+02  7.43189576E+01 -1.00411379E+01  1.40167192E+01
  31   31   11     Re   75  --   1.22563203E+02  7.43189576E+01 -1.00411379E+01  1.40167192E+01
  32   32   11     Re   75  --   1.22611685E+02  6.98187455E+01  9.72073373E+00  1.40171601E+01
------------------------------------------------------------------------------------------------
  Sum                            6.69913246E+03  1.16080573E+03 -2.73043810E-11  2.68000004E+02
```

critic2 took 10.6 s, reading the grids included, with 16 threads (AMD EPYC).

The basins hold 268.001 of the cell's 268 valence electrons, and fill 992.71 of its 992.71 Å³. An atom's charge is the valence count that the calculation gives it, less the electrons N in its basin. Its radius is that of a sphere of the basin's volume.

| Site | Atoms | Fractional position | Valence | N | Charge (e) | Volume (Å³) | Radius (Å) |
| --- | --- | --- | --- | --- | --- | --- | --- |
| Cs1 | 2 | 0.116 0.232 0.509 | 9 | 8.163 | +0.837 | 36.93 | 2.07 |
| Cs2 | 2 | 0.874 0.749 0.396 | 9 | 8.164 | +0.836 | 37.48 | 2.08 |
| Cs3 | 2 | 0.060 0.119 0.154 | 9 | 8.172 | +0.828 | 35.68 | 2.04 |
| Cs4 | 2 | 0.598 0.195 0.479 | 9 | 8.153 | +0.847 | 37.86 | 2.08 |
| Cs5 | 2 | 0.592 0.185 0.173 | 9 | 8.177 | +0.823 | 37.12 | 2.07 |
| Cs6 | 2 | 0.629 0.259 0.929 | 9 | 8.172 | +0.828 | 33.98 | 2.01 |
| Re | 4 | 0.428 0.562 0.202 | 15 | 14.017 | +0.983 | 18.17 | 1.63 |
| S1 | 4 | 0.422 0.406 0.314 | 6 | 6.871 | -0.871 | 35.86 | 2.05 |
| S2 | 4 | 0.447 0.464 0.071 | 6 | 6.859 | -0.859 | 30.67 | 1.94 |
| S3 | 4 | 0.623 0.815 0.218 | 6 | 6.869 | -0.869 | 34.98 | 2.03 |
| F | 4 | 0.218 0.952 0.506 | 7 | 7.883 | -0.883 | 18.97 | 1.65 |

For an error bar the charges were found again in r²SCAN with lighter settings: 500 eV, a 2×2×1 mesh, a grid of 96×120×180 points and no rVV10.

```
* Integrated atomic properties
# Integrable properties 1 to 4
# Id   cp   ncp   Name  Z   mult     Volume            Pop             Lap          electrons
  1    1    1      F    9   --   1.27881535E+02  1.00360673E+01 -4.57045558E+00  7.88308959E+00
  2    2    1      F    9   --   1.27919060E+02  9.88598638E+00 -2.37521498E+00  7.88302058E+00
  3    3    1      F    9   --   1.27881535E+02  1.00360673E+01 -4.57045557E+00  7.88308959E+00
  4    4    1      F    9   --   1.27919060E+02  9.88598638E+00 -2.37521498E+00  7.88302058E+00
  5    5    2      S    16  --   2.41986957E+02  1.62128376E+01 -1.05744011E+00  6.86587437E+00
  6    6    3      S    16  --   2.06726078E+02  1.73321383E+01  1.38311121E+00  6.85290279E+00
  7    7    4      S    16  --   2.35358908E+02  1.68419254E+01  4.76538445E+00  6.86195036E+00
  8    8    2      S    16  --   2.41330721E+02  1.61980820E+01 -2.45569656E+00  6.86451684E+00
  9    9    4      S    16  --   2.36257081E+02  1.63093286E+01 -2.08238643E+00  6.86576223E+00
  10   10   3      S    16  --   2.06454842E+02  1.67246879E+01  1.02801063E-01  6.85237906E+00
  11   11   4      S    16  --   2.36257081E+02  1.63093286E+01 -2.08238643E+00  6.86576223E+00
  12   12   3      S    16  --   2.06454842E+02  1.67246879E+01  1.02801063E-01  6.85237906E+00
  13   13   2      S    16  --   2.41330721E+02  1.61980820E+01 -2.45569656E+00  6.86451684E+00
  14   14   4      S    16  --   2.35358908E+02  1.68419254E+01  4.76538445E+00  6.86195036E+00
  15   15   2      S    16  --   2.41986957E+02  1.62128376E+01 -1.05744011E+00  6.86587437E+00
  16   16   3      S    16  --   2.06726078E+02  1.73321383E+01  1.38311121E+00  6.85290279E+00
  17   17   5      Cs   55  --   2.49213089E+02  5.27679320E+01  4.30753172E+00  8.16208844E+00
  18   18   6      Cs   55  --   2.53278732E+02  5.45832957E+01 -6.28397627E-01  8.16290901E+00
  19   19   7      Cs   55  --   2.40856881E+02  5.16833032E+01  5.99986388E-01  8.17071375E+00
  20   20   8      Cs   55  --   2.55638738E+02  5.27132658E+01  2.33597521E+00  8.15182234E+00
  21   21   9      Cs   55  --   2.50394136E+02  5.51437991E+01 -5.31947884E+00  8.17429823E+00
  22   22   8      Cs   55  --   2.55638738E+02  5.27132658E+01  2.33597521E+00  8.15182234E+00
  23   23   10     Cs   55  --   2.29493311E+02  5.17609985E+01  4.58826533E+00  8.17189757E+00
  24   24   9      Cs   55  --   2.50394136E+02  5.51437991E+01 -5.31947884E+00  8.17429823E+00
  25   25   10     Cs   55  --   2.29493311E+02  5.17609985E+01  4.58826533E+00  8.17189757E+00
  26   26   6      Cs   55  --   2.53278732E+02  5.45832957E+01 -6.28397627E-01  8.16290901E+00
  27   27   5      Cs   55  --   2.49213089E+02  5.27679320E+01  4.30753172E+00  8.16208844E+00
  28   28   7      Cs   55  --   2.40856881E+02  5.16833032E+01  5.99986388E-01  8.17071375E+00
  29   29   11     Re   75  --   1.23492706E+02  6.81906500E+01 -1.59273930E+00  1.20405375E+01
  30   30   11     Re   75  --   1.23283456E+02  6.72891659E+01  1.99875406E+00  1.20362366E+01
  31   31   11     Re   75  --   1.23283456E+02  6.72891659E+01  1.99875406E+00  1.20362366E+01
  32   32   11     Re   75  --   1.23492706E+02  6.81906500E+01 -1.59273930E+00  1.20405375E+01
------------------------------------------------------------------------------------------------
  Sum                            6.69913246E+03  1.14734693E+03 -1.06048503E-11  2.59999999E+02
```

critic2 took 5.7 s, reading the grids included, with 16 threads (AMD EPYC).

Then they were found with those settings in the hybrid HSE06.

```
       N       E                     dE             d eps       ncg     rms          rms(c)
DAV:   1    -0.208426655024E+03   -0.20843E+03   -0.48338E+00  2016   0.105E+01    0.296E+01
DAV:   2    -0.208432821948E+03   -0.61669E-02   -0.53639E-01  2296   0.557E+00    0.317E+01
DAV:   3    -0.208432648267E+03    0.17368E-03   -0.99316E-02  1996   0.236E+00    0.300E+01
DAV:   4    -0.208430267107E+03    0.23812E-02   -0.16565E-02  1828   0.841E-01    0.234E+01
DAV:   5    -0.208426951113E+03    0.33160E-02   -0.43091E-03  1112   0.466E-01    0.177E+01
DAV:   6    -0.208426278769E+03    0.67234E-03   -0.49068E-03  1144   0.469E-01    0.138E+01
DAV:   7    -0.208426151889E+03    0.12688E-03   -0.22120E-03   852   0.492E-01    0.104E+01
DAV:   8    -0.208426180229E+03   -0.28341E-04   -0.21027E-03   840   0.404E-01    0.799E+00
DAV:   9    -0.208426292615E+03   -0.11239E-03   -0.15184E-03   808   0.441E-01    0.605E+00
DAV:  10    -0.208426392000E+03   -0.99385E-04   -0.98257E-04   744   0.392E-01    0.468E+00
DAV:  11    -0.208426503734E+03   -0.11173E-03   -0.98968E-04   760   0.391E-01    0.356E+00
DAV:  12    -0.208426594884E+03   -0.91150E-04   -0.73443E-04   716   0.340E-01    0.279E+00
DAV:  13    -0.208426673768E+03   -0.78884E-04   -0.62649E-04   704   0.337E-01    0.214E+00
DAV:  14    -0.208426740164E+03   -0.66396E-04   -0.53136E-04   680   0.284E-01
   1 F= -.20842674E+03 E0= -.20842674E+03  d E =-.361890E-16
```

```
* Integrated atomic properties
# Integrable properties 1 to 4
# Id   cp   ncp   Name  Z   mult     Volume            Pop             Lap          electrons
  1    1    1      F    9   --   1.28164755E+02  1.00470000E+01 -4.28423808E+00  7.89360151E+00
  2    2    1      F    9   --   1.28198303E+02  9.89696055E+00 -2.27069039E+00  7.89352562E+00
  3    3    1      F    9   --   1.28164577E+02  1.00470009E+01 -4.28420045E+00  7.89360219E+00
  4    4    1      F    9   --   1.28198206E+02  9.89696235E+00 -2.27065556E+00  7.89352620E+00
  5    5    2      S    16  --   2.42046756E+02  1.62151264E+01 -1.01076003E+00  6.86848463E+00
  6    6    3      S    16  --   2.06849473E+02  1.73356069E+01  1.61600994E+00  6.85597706E+00
  7    7    4      S    16  --   2.35374713E+02  1.68438385E+01  4.71152746E+00  6.86398396E+00
  8    8    2      S    16  --   2.41362356E+02  1.61994975E+01 -2.42819917E+00  6.86675977E+00
  9    9    4      S    16  --   2.36276326E+02  1.63104745E+01 -2.01152974E+00  6.86751339E+00
  10   10   3      S    16  --   2.06553579E+02  1.67272223E+01  2.33307547E-01  6.85507184E+00
  11   11   4      S    16  --   2.36276151E+02  1.63104744E+01 -2.01152515E+00  6.86751332E+00
  12   12   3      S    16  --   2.06553692E+02  1.67272231E+01  2.33365920E-01  6.85507282E+00
  13   13   2      S    16  --   2.41362101E+02  1.61994959E+01 -2.42823533E+00  6.86675853E+00
  14   14   4      S    16  --   2.35374462E+02  1.68438383E+01  4.71142587E+00  6.86398360E+00
  15   15   2      S    16  --   2.42046481E+02  1.62151242E+01 -1.01077516E+00  6.86848340E+00
  16   16   3      S    16  --   2.06849602E+02  1.73356080E+01  1.61590998E+00  6.85597806E+00
  17   17   5      Cs   55  --   2.48863498E+02  5.27646000E+01  4.14863864E+00  8.15875752E+00
  18   18   6      Cs   55  --   2.52964690E+02  5.45805415E+01 -6.17105651E-01  8.16005497E+00
  19   19   7      Cs   55  --   2.40479947E+02  5.16796934E+01  3.15249990E-01  8.16711299E+00
  20   20   8      Cs   55  --   2.55339959E+02  5.27086505E+01  2.05727243E+00  8.14732630E+00
  21   21   9      Cs   55  --   2.50114613E+02  5.51420003E+01 -5.38588083E+00  8.17271154E+00
  22   22   8      Cs   55  --   2.55340570E+02  5.27086382E+01  2.05751765E+00  8.14732935E+00
  23   23   10     Cs   55  --   2.28923304E+02  5.17569775E+01  4.51411371E+00  8.16752900E+00
  24   24   9      Cs   55  --   2.50114654E+02  5.51420013E+01 -5.38599388E+00  8.17271055E+00
  25   25   10     Cs   55  --   2.28923215E+02  5.17569792E+01  4.51431908E+00  8.16752790E+00
  26   26   6      Cs   55  --   2.52964915E+02  5.45805388E+01 -6.16916917E-01  8.16005581E+00
  27   27   5      Cs   55  --   2.48863808E+02  5.27646009E+01  4.14833076E+00  8.15875942E+00
  28   28   7      Cs   55  --   2.40480071E+02  5.16796928E+01  3.15485246E-01  8.16711479E+00
  29   29   11     Re   75  --   1.24065864E+02  6.81784245E+01 -1.59092275E+00  1.20312329E+01
  30   30   11     Re   75  --   1.23987868E+02  6.72867318E+01  2.00305268E+00  1.20303535E+01
  31   31   11     Re   75  --   1.23987946E+02  6.72867312E+01  2.00295977E+00  1.20303514E+01
  32   32   11     Re   75  --   1.24066009E+02  6.81784269E+01 -1.59085760E+00  1.20312349E+01
------------------------------------------------------------------------------------------------
  Sum                            6.69913246E+03  1.14734668E+03 -1.03612674E-11  2.59999999E+02
```

The error bar is the root of the sum of the squares of the two changes in each element's mean. It covers the settings and the choice between these two functionals, and not the choice of how to divide space.

| Element | First run (e) | Lighter settings (e) | HSE06 (e) | ± |
| --- | --- | --- | --- | --- |
| Cs | +0.833 | +0.834 | +0.838 | 0.004 |
| Re | +0.983 | +0.962 | +0.969 | 0.023 |
| S | -0.866 | -0.861 | -0.863 | 0.006 |
| F | -0.883 | -0.883 | -0.894 | 0.011 |

Hirshfeld's rule divides space otherwise. It shares the density at each point among the atoms in proportion to their free, neutral densities, and usually gives smaller charges. Here it was applied to the smooth valence density of the first run.

```
* Integrated atomic properties
# Integrable properties 1 to 4
# Id   cp   ncp   Name  Z   mult     Volume            Pop             Lap          electrons
  1    1    1      F    9   --   7.87459151E+01  9.42857791E+00 -1.76367890E+00  7.43752977E+00
  2    2    1      F    9   --   7.87433759E+01  9.44473750E+00 -1.76458327E+00  7.43754625E+00
  3    3    1      F    9   --   7.87459151E+01  9.42857791E+00 -1.76367890E+00  7.43752977E+00
  4    4    1      F    9   --   7.87433759E+01  9.44473750E+00 -1.76458327E+00  7.43754625E+00
  5    5    2      S    16  --   1.71736055E+02  1.61252684E+01 -8.20509726E-01  6.20753751E+00
  6    6    3      S    16  --   1.56976201E+02  1.59921787E+01 -7.90555625E-01  6.19928539E+00
  7    7    4      S    16  --   1.66995946E+02  1.60646773E+01 -8.21037671E-01  6.19939688E+00
  8    8    2      S    16  --   1.71736207E+02  1.62488444E+01 -8.19417815E-01  6.20758303E+00
  9    9    4      S    16  --   1.66994649E+02  1.65367869E+01 -8.20819839E-01  6.19940663E+00
  10   10   3      S    16  --   1.56976779E+02  1.61753994E+01 -7.88792734E-01  6.19933893E+00
  11   11   4      S    16  --   1.66994649E+02  1.65367869E+01 -8.20819839E-01  6.19940663E+00
  12   12   3      S    16  --   1.56976779E+02  1.61753994E+01 -7.88792734E-01  6.19933893E+00
  13   13   2      S    16  --   1.71736207E+02  1.62488444E+01 -8.19417815E-01  6.20758303E+00
  14   14   4      S    16  --   1.66995946E+02  1.60646773E+01 -8.21037671E-01  6.19939688E+00
  15   15   2      S    16  --   1.71736055E+02  1.61252684E+01 -8.20509726E-01  6.20753751E+00
  16   16   3      S    16  --   1.56976201E+02  1.59921787E+01 -7.90555625E-01  6.19928539E+00
  17   17   5      Cs   55  --   3.17418154E+02  5.38427736E+01  1.40887886E+00  8.70242714E+00
  18   18   6      Cs   55  --   3.20851150E+02  5.27640448E+01  1.40694501E+00  8.70578322E+00
  19   19   7      Cs   55  --   3.03444624E+02  5.38980096E+01  1.43198018E+00  8.70448184E+00
  20   20   8      Cs   55  --   3.18744488E+02  5.26092166E+01  1.44420225E+00  8.67960831E+00
  21   21   9      Cs   55  --   3.16647893E+02  5.26767625E+01  1.25017853E+00  8.69476224E+00
  22   22   8      Cs   55  --   3.18744488E+02  5.26092166E+01  1.44420225E+00  8.67960831E+00
  23   23   10     Cs   55  --   2.93219354E+02  5.27935750E+01  1.47295352E+00  8.71594237E+00
  24   24   9      Cs   55  --   3.16647893E+02  5.26767625E+01  1.25017853E+00  8.69476224E+00
  25   25   10     Cs   55  --   2.93219354E+02  5.27935750E+01  1.47295352E+00  8.71594237E+00
  26   26   6      Cs   55  --   3.20851150E+02  5.27640448E+01  1.40694501E+00  8.70578322E+00
  27   27   5      Cs   55  --   3.17418154E+02  5.38427736E+01  1.40887886E+00  8.70242714E+00
  28   28   7      Cs   55  --   3.03444624E+02  5.38980096E+01  1.43198018E+00  8.70448184E+00
  29   29   11     Re   75  --   1.65165559E+02  7.06506106E+01  1.86698318E-03  1.48546233E+01
  30   30   11     Re   75  --   1.65169882E+02  7.51514004E+01 -2.76097535E-02  1.48547491E+01
  31   31   11     Re   75  --   1.65169882E+02  7.51514004E+01 -2.76097535E-02  1.48547491E+01
  32   32   11     Re   75  --   1.65165559E+02  7.06506106E+01  1.86698319E-03  1.48546233E+01
------------------------------------------------------------------------------------------------
  Sum                            6.69913246E+03  1.16080573E+03 -1.79249581E-10  2.68000004E+02
```

critic2 took 34.4 s, reading the grids included, with 16 threads (AMD EPYC).

| Element | Valence | Mean N | Hirshfeld charge (e) | Bader charge (e) |
| --- | --- | --- | --- | --- |
| Cs | 9 | 8.700 | +0.299 | +0.833 |
| Re | 15 | 14.855 | +0.145 | +0.983 |
| S | 6 | 6.202 | -0.202 | -0.866 |
| F | 7 | 7.438 | -0.438 | -0.883 |

The nominal charges are oxidation states that were assumed with the composition, and not calculated, so they need not be this structure's. Against them the mean Bader charges are Cs +0.83 for +1 (83%), Re +0.98 for +4 (25%), S -0.87 for -2 (43%) and F -0.88 for -1 (88%).

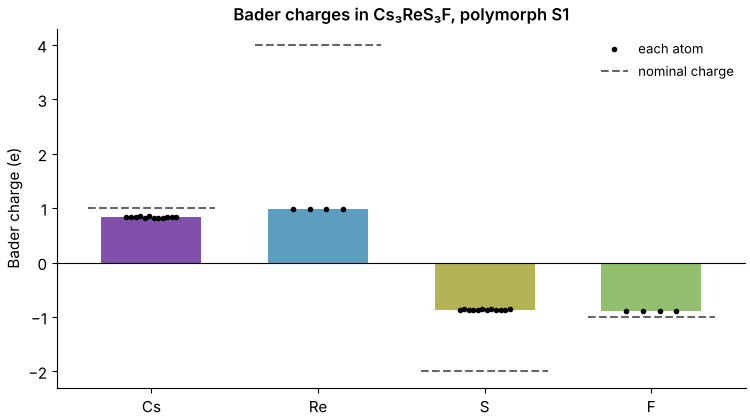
The Bader charge of each atom (dots) and each element's mean (bars), with the assumed nominal charges (dashed).

Neighbours are pairs with no third atom in the sphere that they span, and within 1.2 times either atom's nearest distance, with each distance scaled by the two covalent radii. A contact with under a fifth of the density of the densest one between the same elements is left out, as is one whose line dips twice. Along each pair's straight line the density of all electrons was interpolated, and its least value found. That lies close to the bond critical point of an unbent bond. It is low where closed shells touch, and higher where electrons are shared. Its place divides the distance into two radii.

| Pair | Distance (Å) | In the cell | Least density (e/Å³) | First radius (Å) | Second radius (Å) |
| --- | --- | --- | --- | --- | --- |
| Re–S2 | 2.191 | 4 | 0.967 | 1.12 | 1.07 |
| Re–S3 | 2.194 | 4 | 0.960 | 1.12 | 1.08 |
| Re–S1 | 2.199 | 4 | 0.951 | 1.12 | 1.08 |
| Re–Re | 2.338 | 2 | 0.954 | 1.17 | 1.17 |
| Cs4–F | 2.911 | 4 | 0.126 | 1.60 | 1.31 |
| Cs6–F | 2.934 | 4 | 0.121 | 1.61 | 1.32 |
| Cs3–F | 2.992 | 4 | 0.107 | 1.65 | 1.35 |
| Cs1–F | 3.028 | 4 | 0.101 | 1.67 | 1.36 |
| Cs2–F | 3.054 | 4 | 0.095 | 1.68 | 1.37 |
| Cs5–F | 3.421 | 2 | 0.048 | 1.88 | 1.54 |
| Cs5–F | 3.422 | 2 | 0.048 | 1.88 | 1.54 |
| Cs1–S2 | 3.524 | 4 | 0.080 | 1.76 | 1.76 |
| Cs2–S3 | 3.531 | 4 | 0.079 | 1.77 | 1.77 |
| Cs3–S3 | 3.537 | 4 | 0.073 | 1.80 | 1.73 |
| Cs6–S2 | 3.544 | 2 | 0.071 | 1.81 | 1.74 |
| Cs6–S2 | 3.545 | 2 | 0.071 | 1.81 | 1.74 |
| Cs3–S2 | 3.576 | 2 | 0.073 | 1.79 | 1.79 |
| Cs3–S2 | 3.577 | 2 | 0.073 | 1.79 | 1.79 |
| Cs5–S1 | 3.589 | 4 | 0.072 | 1.79 | 1.79 |
| Cs1–Cs3 | 3.644 | 2 | 0.065 | 1.82 | 1.82 |
| Cs5–Cs6 | 3.696 | 2 | 0.059 | 1.85 | 1.85 |
| Cs4–Cs6 | 3.864 | 2 | 0.042 | 1.93 | 1.93 |
| Cs2–Cs6 | 4.001 | 2 | 0.031 | 2.00 | 2.00 |
| Cs2–Cs6 | 4.002 | 2 | 0.031 | 2.00 | 2.00 |
| Cs1–Cs4 | 4.008 | 4 | 0.031 | 2.00 | 2.00 |
| Cs3–Cs5 | 4.017 | 2 | 0.030 | 2.01 | 2.01 |
| Cs2–Cs3 | 4.018 | 2 | 0.029 | 2.01 | 2.01 |
| Cs3–Cs5 | 4.018 | 2 | 0.030 | 2.01 | 2.01 |
| Cs4–Cs5 | 4.306 | 2 | 0.018 | 2.15 | 2.15 |
| Cs1–Cs6 | 4.426 | 2 | 0.015 | 2.21 | 2.21 |

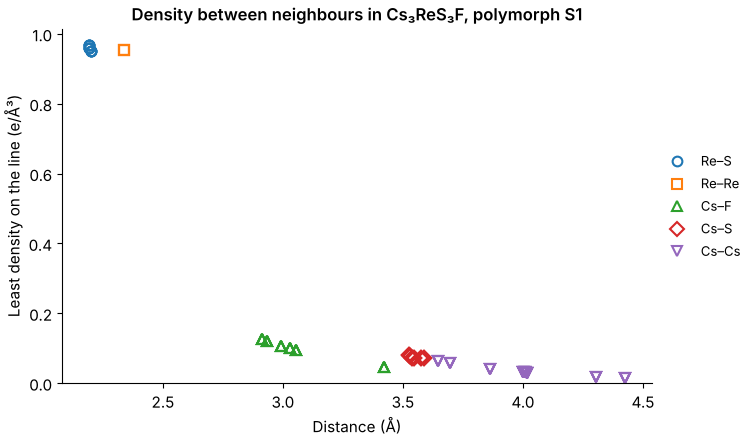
The least electron density on the straight line between each pair of neighbours, against their distance.

This is the density in e/Å³ along the densest contact of each pair of elements, against the share of the way from the first atom to the second.

| Share | Re–S, 2.19 Å | Re–Re, 2.34 Å | Cs–F, 2.91 Å | Cs–S, 3.52 Å | Cs–Cs, 3.64 Å |
| --- | --- | --- | --- | --- | --- |
| 0.15 | 60.6 | 45.2 | 19.8 | 8.45 | 7.18 |
| 0.20 | 17.7 | 13.9 | 5.28 | 2.37 | 2.13 |
| 0.25 | 8.15 | 6.54 | 2.11 | 1.2 | 1.1 |
| 0.30 | 4.21 | 3.39 | 1.22 | 0.664 | 0.595 |
| 0.35 | 2.29 | 1.93 | 0.741 | 0.346 | 0.302 |
| 0.40 | 1.42 | 1.29 | 0.434 | 0.179 | 0.151 |
| 0.45 | 1.07 | 1.03 | 0.253 | 0.103 | 0.0836 |
| 0.50 | 0.97 | 0.954 | 0.159 | 0.0796 | 0.0647 |
| 0.55 | 0.999 | 1.03 | 0.126 | 0.0934 | 0.0839 |
| 0.60 | 1.1 | 1.29 | 0.151 | 0.143 | 0.152 |
| 0.65 | 1.25 | 1.93 | 0.246 | 0.244 | 0.303 |
| 0.70 | 1.4 | 3.39 | 0.472 | 0.425 | 0.598 |
| 0.75 | 1.64 | 6.54 | 1 | 0.714 | 1.11 |
| 0.80 | 2.98 | 13.9 | 2.23 | 1.08 | 2.13 |
| 0.85 | 11.3 | 45.2 | 4.93 | 1.59 | 7.18 |

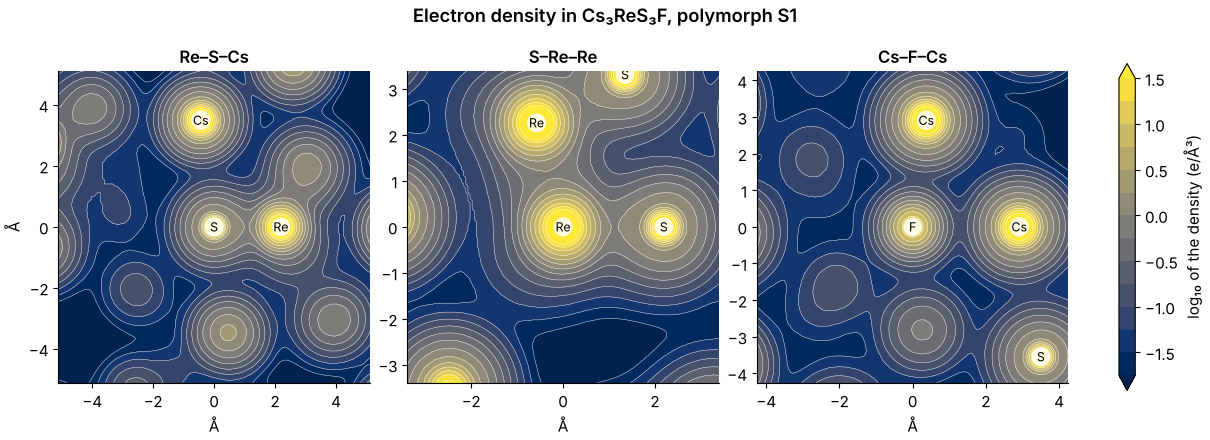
The density of all electrons in planes through Re–S–Cs, S–Re–Re and Cs–F–Cs, with contours a quarter of a decade apart. Atoms within 0.35 Å of a plane are labelled.

The electron localisation function, ELF, is near 1 where electrons pair, 0.5 in a uniform gas, and near 0 between closed shells. It was found from the smooth valence orbitals on a grid of 48×56×90 points, so it is only qualitative near a nucleus, and means nothing inside the cores. These are its values along the same lines.

| Share | Re–S | Re–Re | Cs–F | Cs–S | Cs–Cs |
| --- | --- | --- | --- | --- | --- |
| 0.25 | 0.77 | 0.70 | 0.88 | 0.91 | 0.91 |
| 0.30 | 0.63 | 0.55 | 0.90 | 0.88 | 0.88 |
| 0.35 | 0.46 | 0.42 | 0.87 | 0.78 | 0.79 |
| 0.40 | 0.35 | 0.39 | 0.77 | 0.45 | 0.46 |
| 0.45 | 0.38 | 0.41 | 0.47 | 0.12 | 0.09 |
| 0.50 | 0.52 | 0.44 | 0.14 | 0.05 | 0.03 |
| 0.55 | 0.68 | 0.41 | 0.05 | 0.15 | 0.09 |
| 0.60 | 0.78 | 0.39 | 0.09 | 0.49 | 0.47 |
| 0.65 | 0.81 | 0.42 | 0.33 | 0.76 | 0.80 |
| 0.70 | 0.78 | 0.55 | 0.63 | 0.85 | 0.89 |
| 0.75 | 0.68 | 0.70 | 0.79 | 0.88 | 0.91 |

| Pair | Mean ELF where the density is least |
| --- | --- |
| Re–S | 0.55 |
| Re–Re | 0.44 |
| Cs–F | 0.04 |
| Cs–S | 0.05 |
| Cs–Cs | 0.01 |

Its maxima above 0.6 that lie over 0.45 Å from every nucleus mark bonding pairs, lone pairs, or the closed outer shell of an anion or a cation. One this close to a heavy atom can lie inside its core. In a void with almost no density the function is unreliable. Those over 0.5 Å beyond the nearest atom's covalent radius aren't listed. This is the highest beside each site.

| Nearest site | ELF | Fractional position | Distance (Å) | Next nearest | Its distance (Å) |
| --- | --- | --- | --- | --- | --- |
| Cs4 | 0.91 | 0.438 0.875 0.022 | 0.88 | F | 2.52 |
| Cs6 | 0.91 | 0.625 0.250 0.989 | 0.89 | F | 2.66 |
| Cs3 | 0.91 | 0.000 0.018 0.133 | 0.90 | F | 2.67 |
| S2 | 0.91 | 0.646 0.571 0.533 | 0.88 | Re | 2.76 |
| Cs2 | 0.91 | 0.125 0.232 0.956 | 0.91 | F | 2.53 |
| Cs1 | 0.91 | 0.083 0.161 0.467 | 0.87 | F | 2.65 |
| Cs5 | 0.91 | 0.646 0.286 0.156 | 0.88 | S2 | 2.97 |
| S1 | 0.91 | 0.021 0.357 0.356 | 0.88 | Cs1 | 2.82 |
| S3 | 0.91 | 0.708 0.107 0.722 | 0.81 | Re | 2.78 |
| F | 0.84 | 0.292 0.107 0.989 | 0.56 | Cs6 | 2.59 |

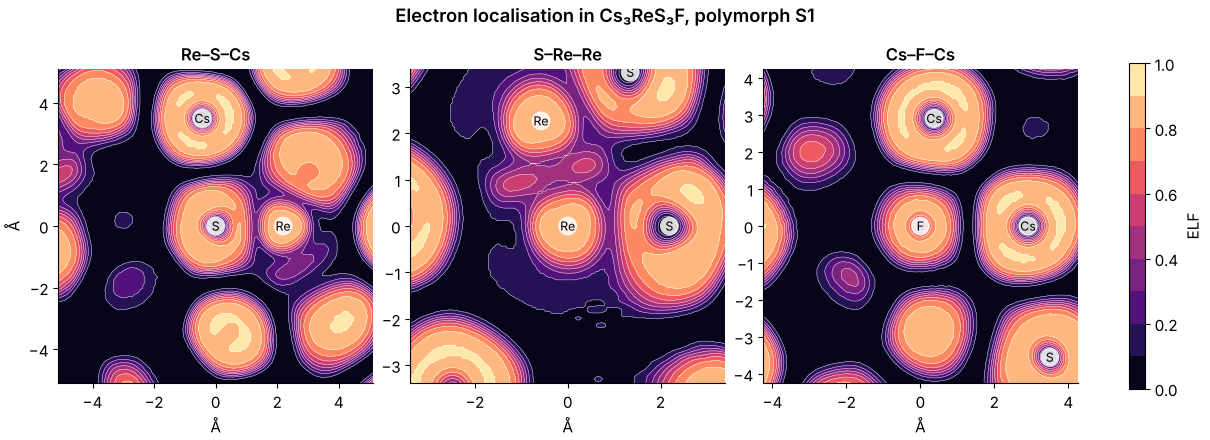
The electron localisation function of the valence electrons in planes through Re–S–Cs, S–Re–Re and Cs–F–Cs. Atoms within 0.35 Å of a plane are labelled, and values inside their cores mean nothing. Any specks or ragged edges where the density is low are numerical noise.

VASP averages an electron's electrostatic energy in the smooth density over a small sphere round each nucleus. Between atoms of one element, a lower energy tends to bind the core electrons more tightly. It isn't a core level, which also feels exchange and correlation, and the true shape of the atom's own shells inside its sphere. So calculated core levels can split by more or less. These are VASP's values in eV, with the atoms in order of atomic number.

```
 average (electrostatic) potential at core
       1-117.5790       2-117.5788       3-117.5790       4-117.5788       5-140.9278
       6-140.9408       7-140.9287       8-140.9270       9-140.9279      10-140.9401
      11-140.9279      12-140.9401      13-140.9270      14-140.9287      15-140.9278
      16-140.9408      17 -75.1012      18 -74.9380      19 -75.1419      20 -75.1986
      21 -75.3643      22 -75.1986      23 -75.0883      24 -75.3643      25 -75.0883
      26 -74.9380      27 -75.1012      28 -75.1419      29-101.7896      30-101.7905
      31-101.7905      32-101.7896
```

| Site | Energy at the core (eV) | Below the element's mean (eV) | Madelung potential of the Bader charges (V) | Of the nominal charges (V) |
| --- | --- | --- | --- | --- |
| Cs1 | -75.101 | -0.04 | -6.28 | -9.22 |
| Cs2 | -74.938 | -0.20 | -6.48 | -9.39 |
| Cs3 | -75.142 | 0.00 | -6.09 | -8.20 |
| Cs4 | -75.199 | +0.06 | -6.29 | -8.64 |
| Cs5 | -75.364 | +0.23 | -5.78 | -8.54 |
| Cs6 | -75.088 | -0.05 | -6.12 | -8.17 |
| Re | -101.790 | 0.00 | -8.92 | -25.32 |
| S1 | -140.927 | 0.00 | +7.02 | +19.40 |
| S2 | -140.940 | +0.01 | +7.03 | +19.79 |
| S3 | -140.928 | 0.00 | +7.06 | +19.86 |
| F | -117.579 | 0.00 | +7.26 | +6.64 |

The Madelung potentials are Ewald sums over point charges at the other nuclei. A higher one binds electrons more tightly, but it leaves out the atom's own charge and the shapes of its neighbours, so it need not follow small shifts. Their energy, E = ½ Σ qV, is -3.06 eV per atom with the Bader charges and -15.75 with the nominal ones.

## Thermal expansion and heat capacity of polymorph S1

The phonons here are calculated in the learned interatomic potential that was used for the structure search.

A harmonic crystal doesn't expand. A real one does because its frequencies change with strain, so that straining it can lower the phonons' free energy at the cost of some elastic energy. Two routes are taken. The first expands to first order about the static structure, which gives every direction. The second finds the least of the free energy over several volumes, which also gives the bulk modulus against temperature, but it keeps the static shape of the cell at each volume. Neither includes the change of frequency that the phonons' own amplitudes bring.

### Polymorph S1

The structure (Cmc2_1, 32 atoms) was taken from DFT and relaxed again in the learned potential, since phonons need a structure at rest in the forces that are used. Its volume went from 31.022 to 30.512 Å³ per atom, a change of −1.6%, and the furthest that an atom moved within the cell was 0.048 Å. The conventional cell is then a = 7.888, b = 16.634 and c = 14.883 Å, with α = 90.0°, β = 90.0° and γ = 90.0°.

The force constants come from moving each of the 32 atoms of the primitive cell by ±0.02 Å along three axes, in a supercell of 1280 atoms whose shortest repeat is 36.5 Å. On a mesh of 10×10×6 wave vectors, which avoids Γ, the frequencies reach 13.96 THz and average 4.45 THz. The lowest is 0.14 THz, so none is imaginary.

The mesh's modes are spread as follows, per atom of the crystal. Each mode is divided among the elements by their shares of its kinetic energy.

| Frequency (THz) | All | F | S | Cs | Re |
| --- | --- | --- | --- | --- | --- |
| 0.00 to 0.47 | 0.0095 | 0.0003 | 0.0013 | 0.0055 | 0.0025 |
| 0.47 to 0.93 | 0.1003 | 0.0034 | 0.0118 | 0.0628 | 0.0223 |
| 0.93 to 1.40 | 0.3124 | 0.0084 | 0.0175 | 0.2610 | 0.0255 |
| 1.40 to 1.86 | 0.3700 | 0.0061 | 0.0290 | 0.2913 | 0.0436 |
| 1.86 to 2.33 | 0.3316 | 0.0071 | 0.0344 | 0.2509 | 0.0393 |
| 2.33 to 2.79 | 0.2937 | 0.0320 | 0.0558 | 0.1607 | 0.0452 |
| 2.79 to 3.26 | 0.1415 | 0.0259 | 0.0470 | 0.0615 | 0.0071 |
| 3.26 to 3.72 | 0.1209 | 0.0445 | 0.0625 | 0.0112 | 0.0028 |
| 3.72 to 4.19 | 0.0383 | 0.0064 | 0.0297 | 0.0018 | 0.0004 |
| 4.19 to 4.65 | 0.1560 | 0.0565 | 0.0914 | 0.0061 | 0.0020 |
| 4.65 to 5.12 | 0.2515 | 0.0762 | 0.1593 | 0.0058 | 0.0103 |
| 5.12 to 5.58 | 0.2335 | 0.0566 | 0.1482 | 0.0041 | 0.0247 |
| 5.58 to 6.05 | 0.2024 | 0.0506 | 0.1151 | 0.0023 | 0.0344 |
| 6.05 to 6.51 | 0.0008 | 0.0007 | 0.0001 | 0.0000 | 0.0000 |
| 7.44 to 7.91 | 0.0625 | 0.0000 | 0.0029 | 0.0000 | 0.0595 |
| 12.56 to 13.03 | 0.0566 | 0.0000 | 0.0451 | 0.0000 | 0.0114 |
| 13.03 to 13.49 | 0.1637 | 0.0001 | 0.1362 | 0.0000 | 0.0273 |
| 13.49 to 13.96 | 0.1547 | 0.0002 | 0.1376 | 0.0001 | 0.0168 |

#### Heat capacity and entropy

With x = hν/kT, a mode adds k·x²eˣ/(eˣ − 1)² to the heat capacity, k[x/(eˣ − 1) − ln(1 − e⁻ˣ)] to the entropy, and hν/2 + kT ln(1 − e⁻ˣ) to the free energy. These are averaged over the mesh, and given per atom. The mean square frequency is 33.89 THz², which corresponds to a Debye temperature of (h/k)·√(5⟨ν²⟩/3) = 361 K.

| T (K) | Free energy (meV) | Energy (meV) | Entropy (k) | Cv (k) | Cv (J/(g K)) |
| --- | --- | --- | --- | --- | --- |
| 0 | 27.60 | 27.60 | 0.0000 | 0.0000 | 0.0000 |
| 30 | 27.22 | 28.41 | 0.4584 | 0.8335 | 0.0792 |
| 40 | 26.71 | 29.27 | 0.7422 | 1.1447 | 0.1088 |
| 50 | 25.95 | 30.37 | 1.0262 | 1.4017 | 0.1332 |
| 75 | 23.01 | 33.92 | 1.6887 | 1.8586 | 0.1766 |
| 100 | 18.73 | 38.25 | 2.2650 | 2.1402 | 0.2033 |
| 125 | 13.30 | 43.08 | 2.7640 | 2.3284 | 0.2212 |
| 150 | 6.87 | 48.24 | 3.2011 | 2.4633 | 0.2340 |
| 200 | −8.57 | 59.27 | 3.9363 | 2.6404 | 0.2509 |
| 250 | −26.86 | 70.90 | 4.5378 | 2.7464 | 0.2609 |
| 300 | −47.54 | 82.89 | 5.0449 | 2.8133 | 0.2673 |
| 350 | −70.24 | 95.11 | 5.4821 | 2.8576 | 0.2715 |
| 400 | −94.70 | 107.49 | 5.8658 | 2.8882 | 0.2744 |
| 450 | −120.72 | 119.98 | 6.2074 | 2.9101 | 0.2765 |
| 500 | −148.14 | 132.56 | 6.5148 | 2.9263 | 0.2780 |
| 600 | −206.66 | 157.88 | 7.0504 | 2.9479 | 0.2801 |
| 700 | −269.43 | 183.34 | 7.5059 | 2.9613 | 0.2814 |
| 800 | −335.85 | 208.90 | 7.9020 | 2.9702 | 0.2822 |
| 900 | −405.48 | 234.53 | 8.2522 | 2.9763 | 0.2828 |
| 1000 | −477.97 | 260.19 | 8.5660 | 2.9808 | 0.2832 |

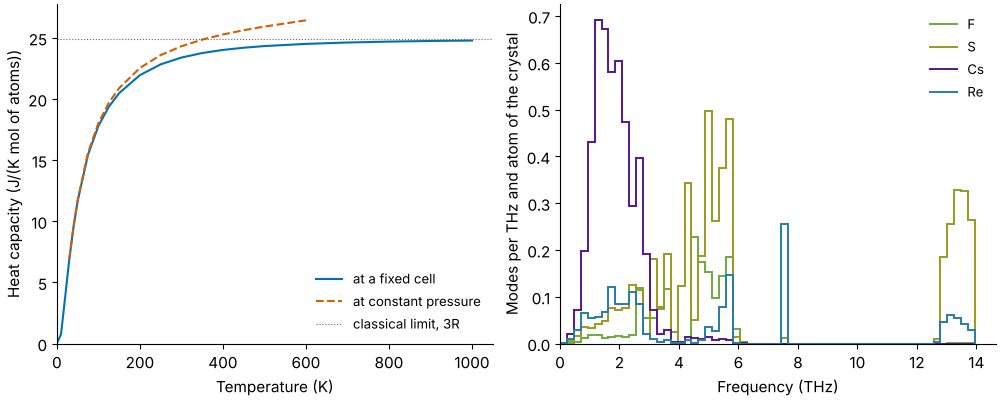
The lattice's heat capacity in S1 (left), and the density of the phonons from which it comes, divided among the elements by their shares of each mode's kinetic energy (right). The curve at constant pressure ends before the strain from warming passes 1.7% in the mean or 3% in one direction.

#### Stiffness

The cell was strained by ±0.6% in each of the six Voigt directions, with shears as engineering strains, and its atoms were relaxed each time. x, y and z are the Cartesian axes in which the conventional cell's unit vectors are a = (−1.000, 0.000, 0.000), b = (0.000, 0.000, −1.000), c = (0.000, −1.000, 0.000). Stresses are in GPa, and positive in tension.

| Strain | xx | yy | zz | yz | xz | xy | Energy (meV/atom) | Largest shift (Å) |
| --- | --- | --- | --- | --- | --- | --- | --- | --- |
| +xx | 0.219 | 0.059 | 0.093 | 0.000 | 0.000 | 0.000 | 0.126 | 0.022 |
| −xx | −0.228 | −0.063 | −0.097 | 0.000 | 0.000 | 0.000 | 0.129 | 0.020 |
| +yy | 0.059 | 0.203 | 0.101 | 0.000 | 0.000 | 0.000 | 0.119 | 0.013 |
| −yy | −0.064 | −0.212 | −0.104 | 0.000 | 0.000 | 0.000 | 0.123 | 0.013 |
| +zz | 0.091 | 0.098 | 0.246 | 0.000 | 0.000 | 0.000 | 0.141 | 0.019 |
| −zz | −0.099 | −0.107 | −0.254 | 0.000 | 0.000 | 0.000 | 0.145 | 0.020 |
| +yz | −0.001 | −0.001 | −0.001 | 0.051 | 0.000 | 0.000 | 0.031 | 0.013 |
| −yz | −0.001 | −0.001 | −0.001 | −0.051 | 0.000 | 0.000 | 0.031 | 0.013 |
| +xz | −0.003 | −0.002 | −0.002 | 0.000 | 0.065 | 0.000 | 0.039 | 0.020 |
| −xz | −0.003 | −0.002 | −0.002 | 0.000 | −0.065 | 0.000 | 0.039 | 0.020 |
| +xy | −0.001 | −0.001 | −0.001 | 0.000 | 0.000 | 0.055 | 0.034 | 0.011 |
| −xy | −0.001 | −0.001 | −0.001 | 0.000 | 0.000 | −0.055 | 0.034 | 0.011 |

Each column of the stiffness is the difference between two such stresses over 0.012. So C₁₁ = (0.219 − (−0.228))/0.012 = 37.3 GPa. Making the matrix symmetric and giving it the relaxed structure's symmetry changes no entry by more than 0.1 GPa.

| C (GPa) | xx | yy | zz | yz | xz | xy |
| --- | --- | --- | --- | --- | --- | --- |
| xx | 37.3 | 10.2 | 15.8 | 0.0 | 0.0 | 0.0 |
| yy | 10.2 | 34.6 | 17.1 | 0.0 | 0.0 | 0.0 |
| zz | 15.8 | 17.1 | 41.6 | 0.0 | 0.0 | 0.0 |
| yz | 0.0 | 0.0 | 0.0 | 8.5 | 0.0 | 0.0 |
| xz | 0.0 | 0.0 | 0.0 | 0.0 | 10.9 | 0.0 |
| xy | 0.0 | 0.0 | 0.0 | 0.0 | 0.0 | 9.2 |

Its least eigenvalue is 8.5 GPa, so it resists every strain. Its inverse is the compliance S, and one over the sum of S's upper left nine entries is the static bulk modulus under even pressure, 21.7 GPa.

#### Grüneisen parameters

The force constants were calculated again in each of the twelve strained cells. A mode with eigenvector e and angular frequency ω then has γᵢ = −⟨e|∂D/∂εᵢ|e⟩/(2ω²) = −∂ln ω/∂εᵢ, where D is the dynamical matrix, and its volume parameter is the mean of γ along x, y and z. The optical modes at Γ are these. Each tensor is given the relaxed structure's symmetry, since a supercell can have less. Modes within 0.005 THz share their mean. No separate long-range electric term is added to the phonons, so the splitting of longitudinal from transverse optical modes is missing at Γ and rough near it.

| Mode | THz | Mostly | γ xx | γ yy | γ zz | γ volume |
| --- | --- | --- | --- | --- | --- | --- |
| 4 | 0.72 | Cs 58% | 5.74 | 4.18 | 3.57 | 4.49 |
| 5 | 0.73 | Cs 57% | 1.61 | 2.73 | 0.13 | 1.49 |
| 6 | 0.94 | Cs 88% | 4.04 | 5.17 | 4.21 | 4.47 |
| 7 | 0.95 | Cs 84% | 3.85 | 4.22 | 2.10 | 3.39 |
| 8 | 1.01 | Cs 92% | 3.15 | 4.48 | 3.38 | 3.67 |
| 9 | 1.16 | Cs 87% | 3.47 | 3.28 | 2.67 | 3.14 |
| 10 | 1.18 | Cs 88% | 2.20 | 4.27 | 0.82 | 2.43 |
| 11 | 1.24 | Cs 92% | 3.10 | 5.18 | 1.39 | 3.22 |
| 12 | 1.37 | Cs 95% | 2.82 | 2.31 | 3.26 | 2.80 |
| 13 | 1.37 | Cs 96% | 2.82 | 2.31 | 3.26 | 2.80 |
| 14 | 1.38 | Cs 97% | 1.59 | 1.93 | 2.73 | 2.08 |
| 15 | 1.39 | Cs 90% | 1.75 | 4.12 | 1.36 | 2.41 |
| 16 | 1.47 | Cs 96% | 1.38 | 1.59 | 2.12 | 1.70 |
| 17 | 1.48 | Cs 97% | 2.18 | 2.73 | 2.22 | 2.37 |
| 18 | 1.53 | Cs 98% | 1.66 | 3.84 | 1.76 | 2.42 |
| 19 | 1.55 | Cs 94% | 0.58 | 2.58 | 1.92 | 1.69 |
| 20 | 1.60 | Cs 90% | 1.85 | 1.87 | 2.13 | 1.95 |
| 21 | 1.74 | Re 47% | 1.26 | 2.29 | 0.83 | 1.46 |
| 22 | 1.75 | Cs 78% | 1.63 | 2.01 | 1.38 | 1.67 |
| 23 | 1.77 | Re 39% | 1.64 | 1.12 | 2.93 | 1.90 |
| 24 | 1.81 | Cs 46% | 2.34 | 0.67 | 1.08 | 1.36 |
| 25 | 1.85 | Cs 98% | 1.34 | 1.74 | 3.18 | 2.09 |
| 26 | 1.87 | Cs 94% | 1.14 | 2.15 | 2.23 | 1.84 |
| 27 | 1.91 | Cs 53% | 2.71 | 1.92 | 3.39 | 2.67 |
| 28 | 1.95 | Cs 60% | 3.06 | 1.67 | 1.66 | 2.13 |
| 29 | 2.01 | Cs 37% | 1.43 | 1.44 | 0.70 | 1.19 |
| 30 | 2.03 | Cs 88% | 1.64 | 1.67 | 2.14 | 1.81 |
| 31 | 2.07 | Cs 83% | 1.65 | 2.08 | 2.09 | 1.94 |
| 32 | 2.14 | Cs 66% | 2.52 | 1.94 | −0.39 | 1.36 |
| 33 | 2.19 | Cs 84% | 3.39 | 1.30 | 0.53 | 1.74 |
| 34 | 2.22 | Cs 91% | 1.21 | 1.82 | 2.41 | 1.81 |
| 35 | 2.22 | Cs 82% | 1.21 | 1.82 | 2.41 | 1.81 |
| 36 | 2.30 | Cs 77% | 3.38 | 1.10 | 2.41 | 2.30 |
| 37 | 2.37 | Cs 68% | 1.26 | 1.87 | 2.64 | 1.92 |
| 38 | 2.39 | S 39% | 1.30 | 1.75 | 2.04 | 1.70 |
| 39 | 2.45 | Cs 74% | 0.95 | 1.88 | 1.78 | 1.54 |
| 40 | 2.57 | Cs 35% | 2.28 | 1.46 | 2.00 | 1.92 |
| 41 | 2.60 | Cs 45% | 1.91 | 1.45 | 1.81 | 1.72 |
| 42 | 2.63 | Cs 52% | 1.93 | 1.17 | 1.35 | 1.48 |
| 43 | 2.66 | Cs 64% | 1.59 | 1.83 | 2.44 | 1.96 |
| 44 | 2.70 | F 60% | 1.91 | 1.00 | 3.15 | 2.02 |
| 45 | 2.74 | Cs 41% | 1.92 | 1.52 | 2.84 | 2.10 |
| 46 | 2.75 | Cs 82% | 1.18 | 1.73 | 2.61 | 1.84 |
| 47 | 2.88 | Cs 89% | 0.93 | 1.40 | 2.88 | 1.74 |
| 48 | 2.96 | Cs 76% | 0.91 | 1.54 | 1.38 | 1.28 |
| 49 | 3.23 | S 79% | 2.23 | 1.99 | 2.06 | 2.09 |
| 50 | 3.25 | S 54% | 2.20 | 2.36 | 1.88 | 2.15 |
| 51 | 3.44 | S 91% | 1.50 | 1.29 | 1.87 | 1.55 |
| 52 | 3.51 | S 87% | 1.51 | 1.64 | 1.87 | 1.67 |
| 53 | 3.54 | F 77% | 1.63 | 0.56 | 1.35 | 1.18 |
| 54 | 3.81 | F 73% | 1.72 | 0.46 | 1.33 | 1.17 |
| 55 | 4.26 | S 94% | 1.12 | 0.29 | 0.92 | 0.78 |
| 56 | 4.28 | S 94% | 1.11 | 0.41 | 0.89 | 0.80 |
| 57 | 4.37 | S 89% | 1.31 | 0.60 | 0.97 | 0.96 |
| 58 | 4.45 | S 87% | 1.22 | 0.70 | 0.91 | 0.94 |
| 59 | 4.50 | F 89% | 3.01 | 1.70 | 2.34 | 2.35 |
| 60 | 4.50 | F 91% | 2.95 | 1.38 | 1.95 | 2.09 |
| 61 | 4.53 | F 88% | 2.18 | 1.01 | 1.93 | 1.71 |
| 62 | 4.56 | F 86% | 2.30 | 1.32 | 2.23 | 1.95 |
| 63 | 4.86 | S 61% | 1.29 | 0.66 | 1.32 | 1.09 |
| 64 | 4.88 | S 87% | 0.74 | 0.84 | 0.79 | 0.79 |
| 65 | 4.88 | S 86% | 0.74 | 0.84 | 0.79 | 0.79 |
| 66 | 5.02 | S 95% | 0.82 | 0.46 | 0.72 | 0.67 |
| 67 | 5.07 | S 86% | 1.14 | 0.46 | 0.83 | 0.81 |
| 68 | 5.08 | S 84% | 0.47 | 0.40 | 0.89 | 0.59 |
| 69 | 5.10 | S 83% | 0.49 | 0.44 | 0.87 | 0.60 |
| 70 | 5.22 | F 63% | 1.37 | 0.60 | 1.40 | 1.12 |
| 71 | 5.28 | S 84% | 0.62 | 0.53 | 0.82 | 0.65 |
| 72 | 5.36 | S 65% | 0.73 | 0.45 | 0.89 | 0.69 |
| 73 | 5.48 | S 75% | 0.10 | 0.40 | 0.26 | 0.25 |
| 74 | 5.48 | S 74% | 0.10 | 0.40 | 0.26 | 0.25 |
| 75 | 5.56 | F 64% | 1.81 | 0.77 | 1.49 | 1.36 |
| 76 | 5.59 | S 67% | 0.56 | 0.26 | 0.51 | 0.44 |
| 77 | 5.61 | S 66% | 0.57 | 0.28 | 0.49 | 0.44 |
| 78 | 5.66 | S 76% | 0.52 | 0.17 | 0.57 | 0.42 |
| 79 | 5.69 | S 75% | 1.17 | 0.58 | 0.87 | 0.88 |
| 80 | 5.70 | F 74% | 1.17 | 0.58 | 0.87 | 0.88 |
| 81 | 5.84 | S 52% | 1.01 | 0.41 | 0.84 | 0.75 |
| 82 | 5.88 | F 61% | 1.32 | 0.39 | 0.86 | 0.86 |
| 83 | 7.55 | Re 95% | 0.17 | 0.13 | 0.17 | 0.16 |
| 84 | 7.57 | Re 95% | 0.17 | 0.17 | 0.15 | 0.16 |
| 85 | 12.80 | S 80% | 0.17 | 0.42 | 0.19 | 0.26 |
| 86 | 12.88 | S 80% | 0.14 | 0.32 | 0.32 | 0.26 |
| 87 | 13.07 | S 81% | 0.22 | 0.42 | 0.45 | 0.37 |
| 88 | 13.09 | S 80% | 0.23 | 0.28 | 0.67 | 0.39 |
| 89 | 13.24 | S 80% | 0.28 | 0.33 | 0.10 | 0.24 |
| 90 | 13.43 | S 80% | 0.29 | 0.40 | 0.33 | 0.34 |
| 91 | 13.43 | S 92% | 0.29 | 0.40 | 0.33 | 0.34 |
| 92 | 13.44 | S 94% | 0.29 | 0.55 | 0.32 | 0.38 |
| 93 | 13.50 | S 80% | 0.31 | 0.26 | 0.50 | 0.36 |
| 94 | 13.64 | S 94% | 0.21 | 0.17 | 0.45 | 0.28 |
| 95 | 13.80 | S 96% | 0.31 | 0.42 | 0.31 | 0.35 |
| 96 | 13.95 | S 84% | 0.35 | 0.59 | 0.23 | 0.39 |

Over the whole mesh, with the branches numbered by frequency at each wave vector:

| Branch | Range (THz) | Mean γ | Its standard deviation | Heat capacity at 300 K (k) | Mostly |
| --- | --- | --- | --- | --- | --- |
| 1 | 0.14 to 0.87 | 2.49 | 0.67 | 0.999 | Cs 62% |
| 2 | 0.15 to 0.92 | 2.31 | 0.89 | 0.999 | Cs 61% |
| 3 | 0.24 to 1.00 | 2.50 | 0.48 | 0.999 | Cs 65% |
| 4 | 0.54 to 1.04 | 2.70 | 0.76 | 0.998 | Cs 70% |
| 5 | 0.65 to 1.10 | 2.71 | 0.64 | 0.998 | Cs 75% |
| 6 | 0.93 to 1.13 | 3.06 | 0.53 | 0.998 | Cs 83% |
| 7 | 0.97 to 1.18 | 2.76 | 0.40 | 0.997 | Cs 82% |
| 8 | 1.02 to 1.23 | 2.64 | 0.36 | 0.997 | Cs 81% |
| 9 | 1.10 to 1.26 | 2.44 | 0.33 | 0.997 | Cs 83% |
| 10 | 1.12 to 1.31 | 2.40 | 0.38 | 0.997 | Cs 83% |
| 11 | 1.22 to 1.36 | 2.38 | 0.31 | 0.996 | Cs 86% |
| 12 | 1.26 to 1.37 | 2.27 | 0.25 | 0.996 | Cs 87% |
| 13 | 1.30 to 1.48 | 2.26 | 0.26 | 0.996 | Cs 85% |
| 14 | 1.31 to 1.48 | 2.27 | 0.32 | 0.996 | Cs 85% |
| 15 | 1.32 to 1.51 | 2.17 | 0.22 | 0.996 | Cs 85% |
| 16 | 1.36 to 1.54 | 2.10 | 0.21 | 0.995 | Cs 87% |
| 17 | 1.38 to 1.57 | 2.02 | 0.19 | 0.995 | Cs 87% |
| 18 | 1.44 to 1.61 | 2.07 | 0.19 | 0.995 | Cs 85% |
| 19 | 1.50 to 1.65 | 2.10 | 0.20 | 0.995 | Cs 83% |
| 20 | 1.53 to 1.69 | 2.03 | 0.15 | 0.994 | Cs 84% |
| 21 | 1.63 to 1.78 | 1.86 | 0.16 | 0.994 | Cs 72% |
| 22 | 1.67 to 1.78 | 1.93 | 0.18 | 0.994 | Cs 68% |
| 23 | 1.71 to 1.81 | 2.01 | 0.16 | 0.993 | Cs 70% |
| 24 | 1.73 to 1.85 | 2.02 | 0.20 | 0.993 | Cs 72% |
| 25 | 1.77 to 1.89 | 2.06 | 0.17 | 0.993 | Cs 78% |
| 26 | 1.81 to 1.95 | 1.86 | 0.16 | 0.993 | Cs 76% |
| 27 | 1.86 to 1.96 | 1.90 | 0.17 | 0.992 | Cs 79% |
| 28 | 1.88 to 2.00 | 1.85 | 0.23 | 0.992 | Cs 76% |
| 29 | 1.92 to 2.05 | 1.80 | 0.23 | 0.992 | Cs 77% |
| 30 | 1.96 to 2.07 | 1.85 | 0.18 | 0.991 | Cs 79% |
| 31 | 1.99 to 2.13 | 1.88 | 0.12 | 0.991 | Cs 80% |
| 32 | 2.02 to 2.18 | 1.86 | 0.20 | 0.991 | Cs 75% |
| 33 | 2.12 to 2.23 | 1.94 | 0.17 | 0.990 | Cs 79% |
| 34 | 2.16 to 2.27 | 1.91 | 0.19 | 0.990 | Cs 75% |
| 35 | 2.22 to 2.33 | 1.88 | 0.17 | 0.989 | Cs 72% |
| 36 | 2.26 to 2.35 | 1.81 | 0.14 | 0.989 | Cs 65% |
| 37 | 2.30 to 2.41 | 1.79 | 0.11 | 0.988 | Cs 63% |
| 38 | 2.32 to 2.44 | 1.76 | 0.11 | 0.988 | Cs 55% |
| 39 | 2.34 to 2.51 | 1.83 | 0.15 | 0.987 | Cs 48% |
| 40 | 2.37 to 2.58 | 1.86 | 0.14 | 0.987 | Cs 47% |
| 41 | 2.54 to 2.62 | 1.65 | 0.13 | 0.986 | Cs 47% |
| 42 | 2.58 to 2.69 | 1.69 | 0.08 | 0.985 | Cs 46% |
| 43 | 2.66 to 2.73 | 1.95 | 0.12 | 0.985 | Cs 51% |
| 44 | 2.69 to 2.74 | 1.91 | 0.09 | 0.984 | Cs 56% |
| 45 | 2.73 to 2.83 | 1.83 | 0.08 | 0.984 | Cs 75% |
| 46 | 2.75 to 2.84 | 1.87 | 0.08 | 0.984 | Cs 74% |
| 47 | 2.83 to 3.06 | 1.49 | 0.09 | 0.982 | Cs 55% |
| 48 | 2.89 to 3.08 | 1.47 | 0.08 | 0.981 | Cs 55% |
| 49 | 3.15 to 3.25 | 1.85 | 0.09 | 0.978 | S 69% |
| 50 | 3.16 to 3.26 | 1.86 | 0.10 | 0.978 | S 65% |
| 51 | 3.31 to 3.53 | 1.46 | 0.11 | 0.975 | S 54% |
| 52 | 3.37 to 3.57 | 1.44 | 0.16 | 0.974 | S 58% |
| 53 | 3.54 to 3.77 | 1.34 | 0.10 | 0.973 | S 48% |
| 54 | 3.58 to 3.83 | 1.28 | 0.10 | 0.972 | F 52% |
| 55 | 4.11 to 4.26 | 0.80 | 0.03 | 0.964 | S 94% |
| 56 | 4.11 to 4.27 | 0.79 | 0.02 | 0.963 | S 94% |
| 57 | 4.25 to 4.42 | 1.02 | 0.04 | 0.961 | S 88% |
| 58 | 4.28 to 4.45 | 0.99 | 0.02 | 0.960 | S 89% |
| 59 | 4.50 to 4.74 | 1.87 | 0.28 | 0.956 | F 76% |
| 60 | 4.50 to 4.81 | 1.85 | 0.23 | 0.956 | F 77% |
| 61 | 4.53 to 4.84 | 1.55 | 0.29 | 0.954 | F 71% |
| 62 | 4.54 to 4.87 | 1.50 | 0.36 | 0.954 | F 65% |
| 63 | 4.86 to 4.94 | 1.00 | 0.22 | 0.950 | S 67% |
| 64 | 4.86 to 4.95 | 0.94 | 0.19 | 0.950 | S 74% |
| 65 | 4.88 to 5.01 | 0.94 | 0.19 | 0.949 | S 69% |
| 66 | 4.94 to 5.04 | 0.84 | 0.15 | 0.949 | S 76% |
| 67 | 5.02 to 5.11 | 0.88 | 0.14 | 0.947 | S 71% |
| 68 | 5.08 to 5.14 | 0.71 | 0.14 | 0.946 | S 76% |
| 69 | 5.09 to 5.18 | 0.74 | 0.06 | 0.945 | S 73% |
| 70 | 5.13 to 5.26 | 0.76 | 0.09 | 0.945 | S 73% |
| 71 | 5.24 to 5.48 | 0.89 | 0.14 | 0.942 | S 58% |
| 72 | 5.27 to 5.50 | 0.81 | 0.31 | 0.940 | S 56% |
| 73 | 5.35 to 5.51 | 0.65 | 0.35 | 0.939 | S 58% |
| 74 | 5.40 to 5.54 | 0.62 | 0.30 | 0.938 | S 64% |
| 75 | 5.52 to 5.60 | 0.55 | 0.24 | 0.937 | S 65% |
| 76 | 5.53 to 5.61 | 0.54 | 0.17 | 0.936 | S 62% |
| 77 | 5.55 to 5.66 | 0.63 | 0.16 | 0.936 | S 63% |
| 78 | 5.56 to 5.69 | 0.66 | 0.13 | 0.935 | S 60% |
| 79 | 5.63 to 5.69 | 0.61 | 0.13 | 0.934 | S 60% |
| 80 | 5.64 to 5.75 | 0.70 | 0.21 | 0.934 | S 53% |
| 81 | 5.69 to 5.85 | 0.74 | 0.26 | 0.933 | S 53% |
| 82 | 5.70 to 6.15 | 0.78 | 0.26 | 0.931 | S 50% |
| 83 | 7.55 to 7.57 | 0.16 | 0.00 | 0.887 | Re 95% |
| 84 | 7.56 to 7.57 | 0.16 | 0.00 | 0.886 | Re 95% |
| 85 | 12.77 to 13.04 | 0.26 | 0.00 | 0.710 | S 80% |
| 86 | 12.81 to 13.05 | 0.26 | 0.00 | 0.708 | S 80% |
| 87 | 13.08 to 13.22 | 0.35 | 0.04 | 0.701 | S 80% |
| 88 | 13.09 to 13.26 | 0.36 | 0.03 | 0.700 | S 80% |
| 89 | 13.22 to 13.42 | 0.28 | 0.03 | 0.695 | S 82% |
| 90 | 13.27 to 13.46 | 0.32 | 0.04 | 0.692 | S 86% |
| 91 | 13.43 to 13.53 | 0.37 | 0.02 | 0.689 | S 88% |
| 92 | 13.45 to 13.59 | 0.32 | 0.05 | 0.687 | S 86% |
| 93 | 13.50 to 13.75 | 0.34 | 0.02 | 0.683 | S 88% |
| 94 | 13.58 to 13.80 | 0.34 | 0.02 | 0.682 | S 90% |
| 95 | 13.72 to 13.88 | 0.36 | 0.01 | 0.677 | S 91% |
| 96 | 13.76 to 13.96 | 0.38 | 0.01 | 0.675 | S 88% |

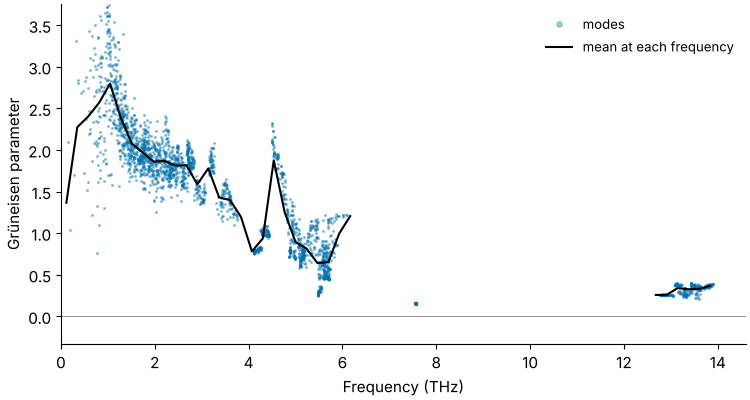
The volume Grüneisen parameters of 2,500 modes of S1 picked at random from the mesh, of which 4 lie outside the plot. A positive one softens as the crystal swells. Modes with a negative one hold 0.0% of the heat capacity at 300 K.

#### Expansion to first order

Warming at a fixed cell builds up a thermal pressure, positive in compression, whose slope with temperature is Σ c·γᵢ/V over the modes, where c is a mode's heat capacity. Letting the cell yield turns that into α = S·Σ c·γ/V. At 300 K, Cv = 2.8133 k per atom and V = 30.512 Å³ per atom, so Cv/V = 1.2730 MPa/K.

| Direction | γ, weighted by heat capacity | Thermal pressure's slope (MPa/K) | α (10⁻⁶/K) |
| --- | --- | --- | --- |
| xx | 1.577 | 2.007 | 37.49 |
| yy | 1.443 | 1.837 | 33.81 |
| zz | 1.463 | 1.863 | 16.61 |
| yz | 0.000 | 0.000 | 0.00 |
| xz | 0.000 | 0.000 | −0.01 |
| xy | 0.000 | 0.000 | 0.00 |

The first three add up to a volume coefficient of 87.9×10⁻⁶/K, and the shears are engineering strains. The tensor's principal values are 16.6, 33.8, 37.5×10⁻⁶/K. Zero-point motion alone swells the static cell by 0.60% in volume. The heat capacity at constant pressure adds T·V·α·C·α, which is 0.1116 k per atom at 300 K.

| T (K) | γ = αBV/Cv | α along a (10⁻⁶/K) | along b | along c | α volume | Volume over the static one (%) | Cp (J/(K mol of atoms)) |
| --- | --- | --- | --- | --- | --- | --- | --- |
| 30 | 2.188 | 16.08 | 3.03 | 18.93 | 38.04 | 0.641 | 6.948 |
| 40 | 2.066 | 20.74 | 5.54 | 23.06 | 49.33 | 0.685 | 9.557 |
| 50 | 1.969 | 24.21 | 7.65 | 25.70 | 57.56 | 0.739 | 11.721 |
| 75 | 1.809 | 29.72 | 11.20 | 29.19 | 70.11 | 0.901 | 15.601 |
| 100 | 1.717 | 32.65 | 13.17 | 30.82 | 76.63 | 1.085 | 18.030 |
| 125 | 1.656 | 34.34 | 14.32 | 31.75 | 80.41 | 1.281 | 19.683 |
| 150 | 1.612 | 35.38 | 15.06 | 32.36 | 82.80 | 1.486 | 20.892 |
| 200 | 1.554 | 36.55 | 15.90 | 33.11 | 85.56 | 1.907 | 22.540 |
| 250 | 1.519 | 37.14 | 16.35 | 33.54 | 87.03 | 2.339 | 23.593 |
| 300 | 1.498 | 37.49 | 16.61 | 33.81 | 87.91 | 2.777 | 24.319 |
| 350 | 1.484 | 37.70 | 16.78 | 33.98 | 88.47 | 3.218 | 24.856 |
| 400 | 1.475 | 37.85 | 16.89 | 34.10 | 88.84 | 3.661 | 25.278 |
| 450 | 1.468 | 37.95 | 16.97 | 34.19 | 89.11 | 4.106 | 25.626 |
| 500 | 1.463 | 38.02 | 17.03 | 34.25 | 89.30 | 4.552 | 25.926 |
| 600 | 1.457 | 38.11 | 17.11 | 34.33 | 89.56 | 5.446 | 26.436 |

Under 30 K the mesh is too coarse for the few modes that count. By 700 K the strain from warming has passed 1.7% in the mean or 3% in one direction, and a theory of first order gives no value.

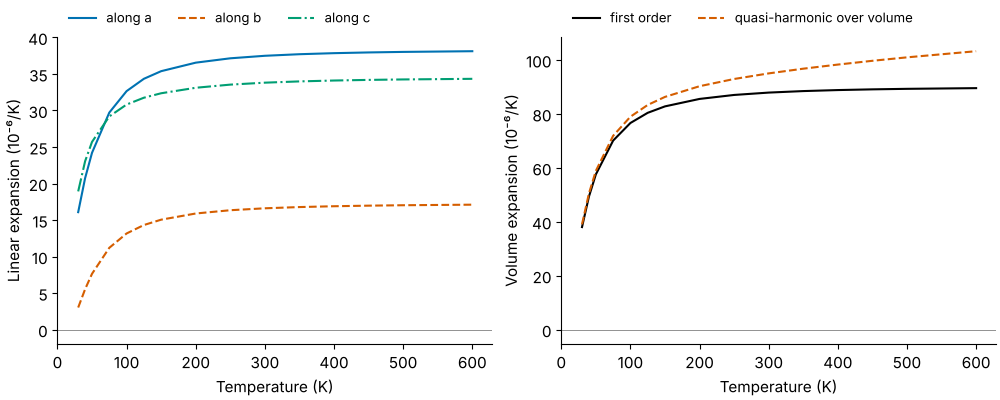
The coefficients of thermal expansion of S1, along the conventional cell's axes to first order (left) and of its volume (right). The first-order curves end before the strain from warming passes 1.7% in the mean or 3% in one direction. The quasi-harmonic curve ends where its least free energy leaves the volumes in the fit, or at 1,000 K.

#### The quasi-harmonic approximation over volume

At each of these volumes the cell's shape and the atoms were relaxed in the static potential, and the phonons were calculated again. Energies are in meV per atom, the static one being measured from the static minimum.

| Change (%) | Volume (Å³/atom) | Static energy | Static pressure (GPa) | Lowest mode (THz) | Mean (THz) | Phonons' free energy at 0 K | 300 K | 600 K | 900 K | In the fit |
| --- | --- | --- | --- | --- | --- | --- | --- | --- | --- | --- |
| −3.5 | 29.444 | 2.77 | 0.867 | 0.15 | 4.598 | 28.52 | −43.43 | −198.62 | −393.48 | yes |
| −2.0 | 29.902 | 0.87 | 0.468 | 0.14 | 4.532 | 28.11 | −45.21 | −202.10 | −398.67 | yes |
| −1.0 | 30.207 | 0.21 | 0.225 | 0.14 | 4.490 | 27.85 | −46.38 | −204.39 | −402.10 | yes |
| 0.0 | 30.512 | 0.00 | 0.000 | 0.14 | 4.449 | 27.60 | −47.54 | −206.66 | −405.49 | yes |
| 1.0 | 30.817 | 0.20 | −0.209 | 0.13 | 4.410 | 27.36 | −48.68 | −208.91 | −408.85 | yes |
| 2.0 | 31.122 | 0.78 | −0.400 | 0.13 | 4.373 | 27.13 | −49.82 | −211.14 | −412.19 | yes |
| 3.5 | 31.580 | 2.30 | −0.658 | 0.12 | 4.322 | 26.81 | −51.41 | −214.27 | −416.86 | yes |
| 5.0 | 32.038 | 4.51 | −0.881 | 0.12 | 4.274 | 26.51 | −52.96 | −217.32 | −421.42 | yes |
| 7.0 | 32.648 | 8.33 | −1.116 | 0.11 | 4.219 | 26.17 | −54.87 | −221.08 | −427.05 | yes |
| 9.5 | 33.411 | 14.22 | −1.351 | 0.11 | 4.171 | 25.88 | −56.33 | −223.96 | −431.34 | no |

Modes that are imaginary or under 0.1 THz are left out of the sums, and take their entropy with them. So the fit uses the longest run of volumes round the static one in which a real lowest mode keeps a third of its frequency, the share that is left out changes by under 0.05%, the cell relaxed, and the results lie on smooth curves.

The static energy is fitted by a third-order Birch–Murnaghan curve, which gives the calculated pressures within 0.02 GPa, and the phonons' free energy by a parabola, which misses it at 300 K by at most 0.032 meV per atom. Their sum F is least at the equilibrium volume. There B = V·∂²F/∂V², α = (∂s/∂V)/B with s the entropy, and Cp = Cv + T·V·B·α².

| T (K) | Volume (Å³/atom) | B (GPa) | α volume (10⁻⁶/K) | The same to first order | Cp (J/(K mol of atoms)) |
| --- | --- | --- | --- | --- | --- |
| 0 | 30.6888 | 21.3 | 0.0 | 0.0 | 0.000 |
| 50 | 30.7344 | 21.0 | 58.9 | 57.6 | 11.825 |
| 75 | 30.7849 | 20.8 | 71.9 | 70.1 | 15.695 |
| 100 | 30.8433 | 20.6 | 79.0 | 76.6 | 18.114 |
| 125 | 30.9066 | 20.3 | 83.3 | 80.4 | 19.761 |
| 150 | 30.9723 | 20.1 | 86.3 | 82.8 | 20.967 |
| 200 | 31.1093 | 19.6 | 90.3 | 85.6 | 22.610 |
| 250 | 31.2518 | 19.2 | 93.0 | 87.0 | 23.664 |
| 300 | 31.3992 | 18.7 | 95.0 | 87.9 | 24.393 |
| 350 | 31.5506 | 18.3 | 96.8 | 88.5 | 24.935 |
| 400 | 31.7044 | 17.8 | 98.3 | 88.8 | 25.364 |
| 450 | 31.8621 | 17.4 | 99.7 | 89.1 | 25.720 |
| 500 | 32.0223 | 17.0 | 101.0 | 89.3 | 26.027 |
| 600 | 32.3507 | 16.2 | 103.3 | 89.6 | 26.551 |

By 700 K the least free energy has left the volumes in the fit, and no value is given.

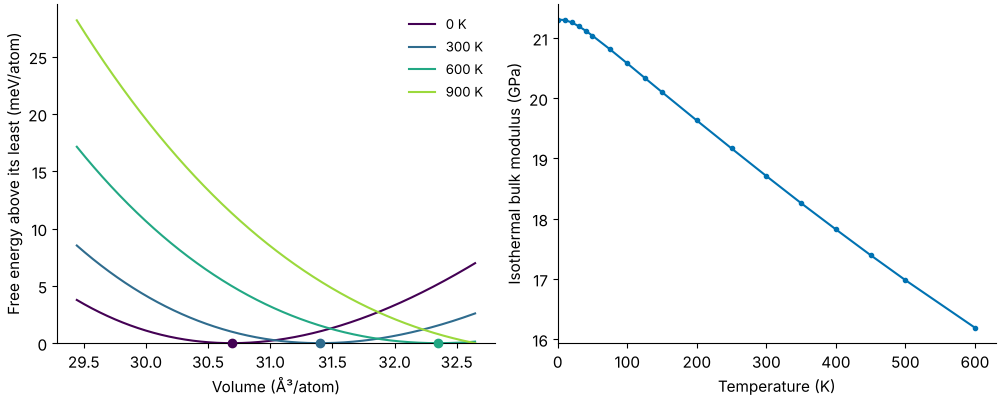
The fitted quasi-harmonic free energy of S1 against volume, each curve measured from its own lowest value, with a dot on each minimum that lies inside the range (left). The bulk modulus is the curvature at the minimum (right).

#### Error bars

The first-order calculation was repeated with a supercell of 512 atoms, a mesh of 8×6×4 and strains of ±1.0%. Its lowest mode is 0.19 THz. At 300 K the two runs give the following.

| Run | α along a (10⁻⁶/K) | along b | along c | α volume | γ = αBV/Cv | Static B (GPa) | Cp (J/(K mol of atoms)) | Entropy (J/(K mol of atoms)) |
| --- | --- | --- | --- | --- | --- | --- | --- | --- |
| Main | 37.49 | 16.61 | 33.81 | 87.91 | 1.50 | 21.70 | 24.32 | 41.95 |
| Repeated | 38.87 | 16.27 | 33.06 | 88.21 | 1.50 | 21.71 | 24.33 | 41.95 |

The fit over volume was repeated without an outer volume.

| Fit | B (GPa) | α volume (10⁻⁶/K) |
| --- | --- | --- |
| All volumes | 18.71 | 95.03 |
| Without the smallest | 18.90 | 94.17 |
| Without the largest | 18.70 | 96.11 |

The potential was tested against r²SCAN+rVV10 in a cell of 32 atoms of S1, at rest and with every atom moved at random by about 0.06 Å along each axis, one way and then the opposite way. The part of the forces that changes sign is harmonic, and the part that keeps its sign is anharmonic.

| Part | DFT's rms force (eV/Å) | The potential's over DFT's, by least squares | Rms miss |
| --- | --- | --- | --- |
| Harmonic | 0.9592 | 0.98 | 3% |
| Anharmonic | 0.1992 | 0.97 | 4% |

Scaling each set of constants to match DFT gives a further row. The expansion goes as the cubic constants over the square of the harmonic ones, γ as their plain ratio, B as the harmonic ones, and the entropy as −1.5R times their logarithm.

| Value | Source | Arithmetic | Change |
| --- | --- | --- | --- |
| Volume expansion, first order (10⁻⁶/K) | supercell, mesh and strain | 88.21 − 87.91 | 0.30 |
| Volume expansion, first order (10⁻⁶/K) | the two theories | 95.03 − 87.91 | 7.12 |
| Volume expansion, first order (10⁻⁶/K) | the potential against DFT | 87.91 × (0.98²/0.97 − 1) | −0.87 |
| Volume expansion, quasi-harmonic over volume (10⁻⁶/K) | the two theories | 87.91 − 95.03 | −7.12 |
| Volume expansion, quasi-harmonic over volume (10⁻⁶/K) | the fit's range | 96.11 − 95.03 | 1.08 |
| Volume expansion, quasi-harmonic over volume (10⁻⁶/K) | the potential against DFT | 95.03 × (0.98²/0.97 − 1) | −0.94 |
| Grüneisen parameter, αBV/Cv | supercell, mesh and strain | 1.50 − 1.50 | 0.00 |
| Grüneisen parameter, αBV/Cv | the two theories | 7.12 × 0.0170, which is BV/Cv in 10⁶ K | 0.12 |
| Grüneisen parameter, αBV/Cv | the potential against DFT | 1.50 × (0.98/0.97 − 1) | 0.02 |
| Cp (J/(K mol of atoms)) | supercell, mesh and strain | 24.33 − 24.32 | 0.01 |
| Cp (J/(K mol of atoms)) | the expansion's bar | 2 × 7.18/87.91 × 0.93, which is Cp − Cv | 0.15 |
| Vibrational entropy (J/(K mol of atoms)) | supercell, mesh and strain | 41.95 − 41.95 | 0.00 |
| Vibrational entropy (J/(K mol of atoms)) | the potential against DFT | 1.5R × ln 0.98 | −0.25 |
| Static bulk modulus (GPa) | supercell, mesh and strain | 21.71 − 21.70 | 0.01 |
| Static bulk modulus (GPa) | the potential against DFT | 21.70 × (1/0.98 − 1) | 0.44 |
| Bulk modulus, quasi-harmonic over volume (GPa) | the fit's range | 18.90 − 18.71 | 0.19 |
| Bulk modulus, quasi-harmonic over volume (GPa) | the potential against DFT | 18.71 × (1/0.98 − 1) | 0.38 |

A value's bar is the root of the sum of the squares of its changes, and at least one in the last place that is printed.

### The polymorph's values

| At 300 K | Value | Error bar | The bar covers |
| --- | --- | --- | --- |
| Volume expansion, first order (10⁻⁶/K) | 87.9 | ±7.2 | supercell, mesh and strain; the two theories; the potential against DFT |
| Volume expansion, quasi-harmonic over volume (10⁻⁶/K) | 95.0 | ±7.3 | the two theories; the fit's range; the potential against DFT |
| Grüneisen parameter, αBV/Cv | 1.50 | ±0.12 | supercell, mesh and strain; the two theories; the potential against DFT |
| Cp (J/(K mol of atoms)) | 24.32 | ±0.15 | supercell, mesh and strain; the expansion's bar |
| Vibrational entropy (J/(K mol of atoms)) | 41.95 | ±0.25 | supercell, mesh and strain; the potential against DFT |
| Static bulk modulus (GPa) | 21.7 | ±0.4 | supercell, mesh and strain; the potential against DFT |
| Bulk modulus, quasi-harmonic over volume (GPa) | 18.7 | ±0.4 | the fit's range; the potential against DFT |
| Cp (J/(g K)) | 0.278 | ±0.002 | supercell, mesh and strain; the expansion's bar |
| Debye temperature of the hot limit, from the mean square frequency (K) | 361 | not calculated | nothing |

The linear expansion of S1 at 300 K, to first order and in 10⁻⁶/K, is:

| Run | Along a | Along b | Along c | Least principal value | Middle | Greatest |
| --- | --- | --- | --- | --- | --- | --- |
| Main | 37.5 | 16.6 | 33.8 | 16.6 | 33.8 | 37.5 |
| Repeated with other settings | 38.9 | 16.3 | 33.1 | 16.3 | 33.1 | 38.9 |

As a test, six supercells were drawn from the harmonic phonons' own distribution of displacements, with zero-point motion. This is the rms force that the harmonic constants miss in them, as a share of the whole, at the first of 100, 300 and 600 K where it passes 40%. The test's supercell is smaller than the phonons', and has harmonic constants of its own. A large share need not shift an element's mean frequency much.

| T (K) | All atoms of S1 | F | S | Cs | Re |
| --- | --- | --- | --- | --- | --- |
| 300 | 24% | 57% | 22% | 42% | 16% |

No bar covers anharmonicity beyond the quasi-harmonic level or the functional's error. The test against DFT enters only as overall ratios of the forces in a fixed cell, and strains nothing, so the potential's error can be far over these bars, most of all in the bulk modulus. For F in S1 57% of the rms force isn't harmonic at 300 K, so that element's motion is rough from there. No separate long-range electric term is added to the phonons, so the splitting of longitudinal from transverse optical modes is missing at Γ and rough near it. Values above room temperature assume that the phase survives.

## Thermal conductivity of the lattice of polymorph S1

The phonons here are calculated in the learned interatomic potential that was used for the structure search.

Phonons carry heat in two ways. Each mode travels as a particle until it is scattered, which gives κ = Σ c·v·v·τ/V from its heat capacity c, group velocity v and lifetime τ. Where branches lie closer together than their widths, heat also passes between them like a wave. That second part, the coherence, comes from the terms of the Green–Kubo formula that join two different branches at one wave vector, each weighted by a Lorentzian of their difference in frequency with the sum of their widths. It is negligible in simple crystals, but its share grows with temperature, and it can dominate in large or soft cells. Both need the modes' widths, and so the cubic part of the energy.

### Polymorph S1

The structure (32 atoms in the primitive cell) is at rest in the potential, and its harmonic constants come from a supercell of 1280 atoms.

#### How anharmonic it is

Six supercells were drawn at each temperature from the harmonic phonons' own distribution of displacements, with zero-point motion and without modes under 0.3 THz. The measure is the rms of the force that the harmonic constants miss, over the rms of the whole force. The test's supercell is smaller than the phonons', and has harmonic constants of its own. Perturbation theory is taken here to be rough where that passes 0.4.

| T (K) | All atoms | F | S | Cs | Re |
| --- | --- | --- | --- | --- | --- |
| 100 | 0.139 | 0.274 | 0.134 | 0.234 | 0.123 |
| 300 | 0.245 | 0.566 | 0.216 | 0.424 | 0.161 |
| 600 | 0.337 | 0.572 | 0.328 | 0.485 | 0.243 |

#### Third-order force constants

Each atom of the primitive cell was moved by ±0.03 Å along each axis, together with each atom within 6.64 Å of it, in a supercell of 96 atoms. That took 47,952 supercells. From the force F on a third atom, Φ = −[F(+,+) − F(+,−) − F(−,+) + F(−,−)]/(4h²), where h is the step. The constants were kept for the 30,596 ordered sets of three atoms, the first in the primitive cell, that all lie within that range of one another. They should not depend on the order of the three, and averaging over the orders changed them by 0.44%. They should also sum to zero over any one atom, since moving the whole crystal costs nothing. The cut-off breaks that rule slightly, and restoring it changed them by 0.34%.

#### Widths

A mode decays into two others, or merges with one, at a rate given by the golden rule, and its width is that rate over 2π. The sum runs over a mesh of 168 wave vectors, of which 48 are distinct, with tetrahedra for the conservation of energy. Natural isotopes add a width that doesn't depend on temperature. Widths here are full widths in THz, and a lifetime is τ = 1/(2π × width). These are the optical modes at Γ. The rule fails for a mode that is wider than its frequency, and overstates the isotopes' width in a flat branch. No separate long-range electric term is added to the phonons, so the splitting of longitudinal from transverse optical modes is missing at Γ and rough near it.

| Mode | THz | Width at 100 K | 300 K | 600 K | From isotopes | Lifetime at 300 K (ps) |
| --- | --- | --- | --- | --- | --- | --- |
| 4 | 0.72 | 0.0160 | 0.0525 | 0.1059 | 0.0000 | 3.03 |
| 5 | 0.73 | 0.0106 | 0.0338 | 0.0680 | 0.0000 | 4.71 |
| 6 | 0.94 | 0.0225 | 0.0723 | 0.1456 | 0.0000 | 2.20 |
| 7 | 0.95 | 0.0163 | 0.0532 | 0.1073 | 0.0000 | 2.99 |
| 8 | 1.01 | 0.0191 | 0.0629 | 0.1269 | 0.0000 | 2.53 |
| 9 | 1.16 | 0.0236 | 0.0832 | 0.1692 | 0.0000 | 1.91 |
| 10 | 1.18 | 0.0148 | 0.0474 | 0.0955 | 0.0000 | 3.35 |
| 11 | 1.24 | 0.0160 | 0.0510 | 0.1027 | 0.0000 | 3.12 |
| 12 | 1.37 | 0.0255 | 0.0875 | 0.1774 | 0.0000 | 1.82 |
| 13 | 1.37 | 0.0229 | 0.0778 | 0.1576 | 0.0000 | 2.05 |
| 14 | 1.38 | 0.0140 | 0.0463 | 0.0934 | 0.0000 | 3.44 |
| 15 | 1.39 | 0.0203 | 0.0664 | 0.1340 | 0.0000 | 2.40 |
| 16 | 1.47 | 0.0170 | 0.0558 | 0.1126 | 0.0000 | 2.85 |
| 17 | 1.48 | 0.0160 | 0.0526 | 0.1063 | 0.0000 | 3.02 |
| 18 | 1.53 | 0.0223 | 0.0716 | 0.1441 | 0.0000 | 2.22 |
| 19 | 1.55 | 0.0236 | 0.0777 | 0.1568 | 0.0000 | 2.05 |
| 20 | 1.60 | 0.0138 | 0.0460 | 0.0929 | 0.0000 | 3.46 |
| 21 | 1.74 | 0.0204 | 0.0650 | 0.1308 | 0.0000 | 2.45 |
| 22 | 1.75 | 0.0299 | 0.1006 | 0.2035 | 0.0000 | 1.58 |
| 23 | 1.77 | 0.0259 | 0.0824 | 0.1658 | 0.0001 | 1.93 |
| 24 | 1.81 | 0.0239 | 0.0790 | 0.1597 | 0.0000 | 2.01 |
| 25 | 1.85 | 0.0214 | 0.0705 | 0.1424 | 0.0000 | 2.26 |
| 26 | 1.87 | 0.0202 | 0.0682 | 0.1381 | 0.0000 | 2.33 |
| 27 | 1.91 | 0.0218 | 0.0689 | 0.1386 | 0.0000 | 2.31 |
| 28 | 1.95 | 0.0289 | 0.0971 | 0.1965 | 0.0000 | 1.64 |
| 29 | 2.01 | 0.0267 | 0.0854 | 0.1719 | 0.0001 | 1.86 |
| 30 | 2.03 | 0.0273 | 0.0901 | 0.1821 | 0.0000 | 1.77 |
| 31 | 2.07 | 0.0233 | 0.0742 | 0.1493 | 0.0000 | 2.15 |
| 32 | 2.14 | 0.0278 | 0.0850 | 0.1705 | 0.0000 | 1.87 |
| 33 | 2.19 | 0.0362 | 0.1122 | 0.2254 | 0.0000 | 1.42 |
| 34 | 2.22 | 0.0377 | 0.1177 | 0.2364 | 0.0000 | 1.35 |
| 35 | 2.22 | 0.0324 | 0.1026 | 0.2063 | 0.0000 | 1.55 |
| 36 | 2.30 | 0.0333 | 0.1037 | 0.2082 | 0.0001 | 1.53 |
| 37 | 2.37 | 0.0335 | 0.1062 | 0.2135 | 0.0001 | 1.50 |
| 38 | 2.39 | 0.0356 | 0.1140 | 0.2296 | 0.0001 | 1.39 |
| 39 | 2.45 | 0.0341 | 0.1065 | 0.2139 | 0.0000 | 1.49 |
| 40 | 2.57 | 0.0503 | 0.1614 | 0.3252 | 0.0001 | 0.986 |
| 41 | 2.60 | 0.0374 | 0.1197 | 0.2411 | 0.0003 | 1.33 |
| 42 | 2.63 | 0.0337 | 0.1070 | 0.2153 | 0.0001 | 1.49 |
| 43 | 2.66 | 0.0542 | 0.1661 | 0.3331 | 0.0000 | 0.958 |
| 44 | 2.70 | 0.1073 | 0.3454 | 0.6961 | 0.0000 | 0.461 |
| 45 | 2.74 | 0.0912 | 0.2909 | 0.5856 | 0.0000 | 0.547 |
| 46 | 2.75 | 0.0339 | 0.1045 | 0.2096 | 0.0000 | 1.52 |
| 47 | 2.88 | 0.0434 | 0.1342 | 0.2694 | 0.0000 | 1.19 |
| 48 | 2.96 | 0.0561 | 0.1703 | 0.3411 | 0.0000 | 0.935 |
| 49 | 3.23 | 0.1050 | 0.3249 | 0.6520 | 0.0046 | 0.483 |
| 50 | 3.25 | 0.1071 | 0.3290 | 0.6598 | 0.0012 | 0.482 |
| 51 | 3.44 | 0.1034 | 0.3173 | 0.6363 | 0.0007 | 0.500 |
| 52 | 3.51 | 0.1191 | 0.3622 | 0.7256 | 0.0033 | 0.436 |
| 53 | 3.54 | 0.1216 | 0.3840 | 0.7722 | 0.0002 | 0.414 |
| 54 | 3.81 | 0.1399 | 0.4416 | 0.8880 | 0.0000 | 0.360 |
| 55 | 4.26 | 0.0668 | 0.1984 | 0.3966 | 0.0081 | 0.771 |
| 56 | 4.28 | 0.0662 | 0.1956 | 0.3907 | 0.0026 | 0.803 |
| 57 | 4.37 | 0.0983 | 0.2969 | 0.5945 | 0.0039 | 0.529 |
| 58 | 4.45 | 0.0703 | 0.2073 | 0.4141 | 0.0000 | 0.768 |
| 59 | 4.50 | 0.2943 | 0.8828 | 1.7663 | 0.0000 | 0.180 |
| 60 | 4.50 | 0.2678 | 0.8099 | 1.6218 | 0.0000 | 0.197 |
| 61 | 4.53 | 0.2232 | 0.6814 | 1.3659 | 0.0000 | 0.234 |
| 62 | 4.56 | 0.2288 | 0.6868 | 1.3743 | 0.0001 | 0.232 |
| 63 | 4.86 | 0.0709 | 0.2016 | 0.4010 | 0.0055 | 0.769 |
| 64 | 4.88 | 0.0449 | 0.1272 | 0.2531 | 0.0141 | 1.13 |
| 65 | 4.88 | 0.0447 | 0.1271 | 0.2529 | 0.0135 | 1.13 |
| 66 | 5.02 | 0.0316 | 0.0877 | 0.1740 | 0.0009 | 1.80 |
| 67 | 5.07 | 0.0499 | 0.1389 | 0.2756 | 0.0067 | 1.09 |
| 68 | 5.08 | 0.0387 | 0.1079 | 0.2142 | 0.0066 | 1.39 |
| 69 | 5.10 | 0.0435 | 0.1210 | 0.2401 | 0.0147 | 1.17 |
| 70 | 5.22 | 0.1681 | 0.4655 | 0.9234 | 0.0004 | 0.342 |
| 71 | 5.28 | 0.0626 | 0.1724 | 0.3419 | 0.0023 | 0.911 |
| 72 | 5.36 | 0.1074 | 0.2978 | 0.5908 | 0.0017 | 0.531 |
| 73 | 5.48 | 0.0183 | 0.0515 | 0.1028 | 0.0225 | 2.15 |
| 74 | 5.48 | 0.0157 | 0.0440 | 0.0877 | 0.0211 | 2.44 |
| 75 | 5.56 | 0.1677 | 0.4630 | 0.9180 | 0.0012 | 0.343 |
| 76 | 5.59 | 0.0207 | 0.0578 | 0.1151 | 0.0093 | 2.37 |
| 77 | 5.61 | 0.0265 | 0.0743 | 0.1482 | 0.0123 | 1.84 |
| 78 | 5.66 | 0.0328 | 0.0905 | 0.1797 | 0.0122 | 1.55 |
| 79 | 5.69 | 0.0372 | 0.1021 | 0.2025 | 0.0066 | 1.46 |
| 80 | 5.70 | 0.2245 | 0.6162 | 1.2211 | 0.0009 | 0.258 |
| 81 | 5.84 | 0.1878 | 0.5144 | 1.0191 | 0.0012 | 0.309 |
| 82 | 5.88 | 0.2789 | 0.7616 | 1.5083 | 0.0001 | 0.209 |
| 83 | 7.55 | 0.0062 | 0.0200 | 0.0409 | 0.0166 | 4.36 |
| 84 | 7.57 | 0.0063 | 0.0213 | 0.0440 | 0.0368 | 2.74 |
| 85 | 12.80 | 0.0024 | 0.0080 | 0.0163 | 0.0298 | 4.21 |
| 86 | 12.88 | 0.0028 | 0.0070 | 0.0138 | 0.0377 | 3.56 |
| 87 | 13.07 | 0.0145 | 0.0307 | 0.0587 | 0.0000 | 5.18 |
| 88 | 13.09 | 0.0322 | 0.0638 | 0.1206 | 0.0249 | 1.79 |
| 89 | 13.24 | 0.0012 | 0.0036 | 0.0073 | 0.0192 | 6.97 |
| 90 | 13.43 | 0.0006 | 0.0017 | 0.0035 | 0.0500 | 3.08 |
| 91 | 13.43 | 0.0018 | 0.0050 | 0.0100 | 0.0728 | 2.04 |
| 92 | 13.44 | 0.0014 | 0.0041 | 0.0083 | 0.0703 | 2.14 |
| 93 | 13.50 | 0.0006 | 0.0017 | 0.0033 | 0.0836 | 1.87 |
| 94 | 13.64 | 0.0010 | 0.0027 | 0.0054 | 0.0525 | 2.88 |
| 95 | 13.80 | 0.0018 | 0.0049 | 0.0098 | 0.0580 | 2.53 |
| 96 | 13.95 | 0.0028 | 0.0076 | 0.0151 | 0.0033 | 14.6 |

Over the whole mesh at 300 K, with the branches numbered by frequency and the means weighted by heat capacity:

| Branch | Mean THz | Heat capacity (kJ/(m³ K)) | Mean speed (km/s) | Mean width (THz) | Particle conductivity (mW/(m K)) |
| --- | --- | --- | --- | --- | --- |
| 1 | 0.65 | 14.0 | 0.890 | 0.0303 | 35.4 |
| 2 | 0.70 | 14.0 | 0.915 | 0.0316 | 47.2 |
| 3 | 0.83 | 14.0 | 0.799 | 0.0427 | 35.4 |
| 4 | 0.89 | 14.1 | 0.629 | 0.0462 | 11.4 |
| 5 | 0.98 | 14.1 | 0.489 | 0.0509 | 7.4 |
| 6 | 1.05 | 14.1 | 0.347 | 0.0575 | 2.8 |
| 7 | 1.12 | 14.1 | 0.347 | 0.0578 | 2.5 |
| 8 | 1.15 | 14.1 | 0.349 | 0.0570 | 2.6 |
| 9 | 1.21 | 14.1 | 0.239 | 0.0540 | 1.2 |
| 10 | 1.23 | 14.1 | 0.290 | 0.0526 | 1.8 |
| 11 | 1.29 | 14.1 | 0.224 | 0.0564 | 1.0 |
| 12 | 1.32 | 14.1 | 0.262 | 0.0584 | 1.5 |
| 13 | 1.38 | 14.1 | 0.266 | 0.0590 | 1.3 |
| 14 | 1.39 | 14.1 | 0.255 | 0.0592 | 1.2 |
| 15 | 1.43 | 14.1 | 0.320 | 0.0596 | 1.7 |
| 16 | 1.45 | 14.1 | 0.308 | 0.0591 | 1.6 |
| 17 | 1.50 | 14.1 | 0.250 | 0.0571 | 1.2 |
| 18 | 1.52 | 14.1 | 0.302 | 0.0588 | 1.5 |
| 19 | 1.58 | 14.1 | 0.249 | 0.0619 | 1.2 |
| 20 | 1.62 | 14.1 | 0.274 | 0.0610 | 1.3 |
| 21 | 1.69 | 14.1 | 0.260 | 0.0706 | 0.9 |
| 22 | 1.72 | 14.1 | 0.262 | 0.0703 | 1.0 |
| 23 | 1.76 | 14.0 | 0.227 | 0.0684 | 0.7 |
| 24 | 1.78 | 14.0 | 0.266 | 0.0726 | 1.0 |
| 25 | 1.83 | 14.0 | 0.263 | 0.0747 | 1.0 |
| 26 | 1.86 | 14.0 | 0.230 | 0.0769 | 0.7 |
| 27 | 1.92 | 14.0 | 0.266 | 0.0739 | 1.1 |
| 28 | 1.95 | 14.0 | 0.266 | 0.0757 | 1.0 |
| 29 | 2.00 | 14.0 | 0.231 | 0.0784 | 0.6 |
| 30 | 2.02 | 14.0 | 0.198 | 0.0842 | 0.5 |
| 31 | 2.06 | 14.0 | 0.275 | 0.0857 | 1.1 |
| 32 | 2.10 | 14.0 | 0.282 | 0.0888 | 0.9 |
| 33 | 2.19 | 14.0 | 0.212 | 0.1054 | 0.4 |
| 34 | 2.22 | 14.0 | 0.190 | 0.1086 | 0.3 |
| 35 | 2.27 | 14.0 | 0.234 | 0.1200 | 0.4 |
| 36 | 2.30 | 14.0 | 0.202 | 0.1235 | 0.3 |
| 37 | 2.36 | 14.0 | 0.199 | 0.1225 | 0.3 |
| 38 | 2.39 | 14.0 | 0.203 | 0.1198 | 0.3 |
| 39 | 2.46 | 14.0 | 0.232 | 0.1226 | 0.4 |
| 40 | 2.49 | 14.0 | 0.252 | 0.1230 | 0.5 |
| 41 | 2.59 | 13.9 | 0.159 | 0.1507 | 0.2 |
| 42 | 2.63 | 13.9 | 0.163 | 0.1647 | 0.1 |
| 43 | 2.69 | 13.9 | 0.112 | 0.2148 | 0.1 |
| 44 | 2.72 | 13.9 | 0.116 | 0.2199 | 0.1 |
| 45 | 2.77 | 13.9 | 0.169 | 0.1803 | 0.2 |
| 46 | 2.79 | 13.9 | 0.159 | 0.1782 | 0.1 |
| 47 | 2.96 | 13.9 | 0.315 | 0.2458 | 0.4 |
| 48 | 2.98 | 13.9 | 0.247 | 0.2456 | 0.2 |
| 49 | 3.20 | 13.8 | 0.165 | 0.2963 | 0.1 |
| 50 | 3.22 | 13.8 | 0.193 | 0.3083 | 0.1 |
| 51 | 3.44 | 13.8 | 0.332 | 0.4111 | 0.2 |
| 52 | 3.49 | 13.8 | 0.285 | 0.3901 | 0.2 |
| 53 | 3.60 | 13.8 | 0.277 | 0.3884 | 0.3 |
| 54 | 3.66 | 13.7 | 0.345 | 0.4334 | 0.3 |
| 55 | 4.18 | 13.6 | 0.237 | 0.2301 | 0.2 |
| 56 | 4.19 | 13.6 | 0.252 | 0.2313 | 0.2 |
| 57 | 4.33 | 13.6 | 0.246 | 0.2624 | 0.2 |
| 58 | 4.36 | 13.6 | 0.246 | 0.2394 | 0.2 |
| 59 | 4.61 | 13.5 | 0.354 | 0.6544 | 0.2 |
| 60 | 4.63 | 13.5 | 0.466 | 0.6528 | 0.3 |
| 61 | 4.70 | 13.5 | 0.517 | 0.5087 | 0.5 |
| 62 | 4.73 | 13.5 | 0.523 | 0.4599 | 0.7 |
| 63 | 4.89 | 13.4 | 0.165 | 0.2497 | 0.1 |
| 64 | 4.90 | 13.4 | 0.121 | 0.2043 | 0.1 |
| 65 | 4.96 | 13.4 | 0.217 | 0.2151 | 0.2 |
| 66 | 4.99 | 13.4 | 0.214 | 0.1925 | 0.2 |
| 67 | 5.07 | 13.4 | 0.155 | 0.1958 | 0.1 |
| 68 | 5.10 | 13.4 | 0.137 | 0.1517 | 0.1 |
| 69 | 5.14 | 13.4 | 0.167 | 0.1557 | 0.2 |
| 70 | 5.19 | 13.4 | 0.199 | 0.1702 | 0.2 |
| 71 | 5.33 | 13.3 | 0.354 | 0.2829 | 0.4 |
| 72 | 5.39 | 13.3 | 0.453 | 0.2942 | 0.6 |
| 73 | 5.46 | 13.3 | 0.300 | 0.2686 | 0.3 |
| 74 | 5.49 | 13.3 | 0.224 | 0.2775 | 0.1 |
| 75 | 5.56 | 13.2 | 0.124 | 0.1672 | 0.1 |
| 76 | 5.57 | 13.2 | 0.146 | 0.1716 | 0.1 |
| 77 | 5.61 | 13.2 | 0.155 | 0.2013 | 0.1 |
| 78 | 5.63 | 13.2 | 0.213 | 0.2641 | 0.2 |
| 79 | 5.66 | 13.2 | 0.125 | 0.2476 | 0.1 |
| 80 | 5.68 | 13.2 | 0.172 | 0.3531 | 0.1 |
| 81 | 5.74 | 13.2 | 0.201 | 0.4595 | 0.1 |
| 82 | 5.79 | 13.2 | 0.427 | 0.4614 | 0.4 |
| 83 | 7.56 | 12.5 | 0.025 | 0.1015 | 0.0 |
| 84 | 7.56 | 12.5 | 0.026 | 0.0925 | 0.0 |
| 85 | 12.89 | 10.0 | 0.400 | 0.0461 | 2.2 |
| 86 | 12.93 | 10.0 | 0.375 | 0.0526 | 2.2 |
| 87 | 13.15 | 9.9 | 0.270 | 0.0765 | 0.7 |
| 88 | 13.17 | 9.9 | 0.306 | 0.0720 | 0.9 |
| 89 | 13.30 | 9.8 | 0.373 | 0.0464 | 2.1 |
| 90 | 13.38 | 9.8 | 0.310 | 0.0472 | 2.0 |
| 91 | 13.47 | 9.7 | 0.219 | 0.0688 | 0.5 |
| 92 | 13.52 | 9.7 | 0.260 | 0.0541 | 1.4 |
| 93 | 13.62 | 9.7 | 0.303 | 0.0541 | 1.8 |
| 94 | 13.66 | 9.6 | 0.295 | 0.0552 | 1.4 |
| 95 | 13.78 | 9.6 | 0.253 | 0.0716 | 0.9 |
| 96 | 13.83 | 9.5 | 0.284 | 0.0724 | 1.0 |

The heat capacity comes to 1.27 MJ/(m³ K), and the last column to 0.200 W/(m K). The mean mode moves at 0.28 km/s and has a width of 0.17 THz, against a mean spacing between branches of 13.96/96 = 0.15 THz. Weighted by the particle conductivity, the median speed is 1.16 km/s, the median lifetime 5.9 ps and the median mean free path 6.4 nm.

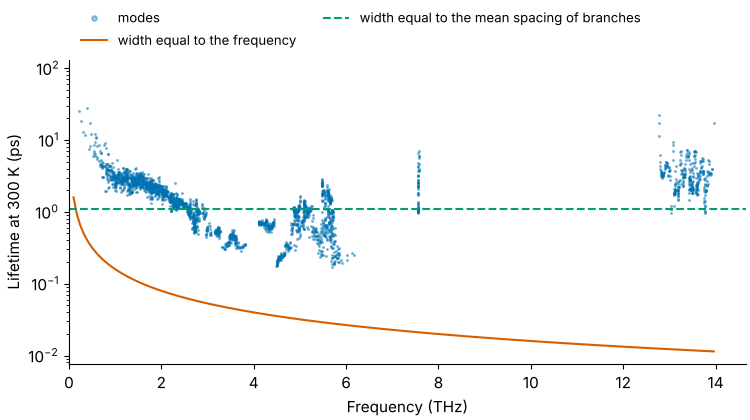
The lifetimes at 300 K of 2,500 modes of S1, picked at random from the mesh's distinct wave vectors. Modes below the dashed line overlap their neighbours, as do some above it where branches crowd. Below the solid line a mode would hardly oscillate, and none of those drawn lies there.

#### The conductivity

Conductivities are in W/(m K). x, y and z are the Cartesian axes in which the conventional cell's unit vectors are a = (−1.000, 0.000, 0.000), b = (0.000, 0.000, −1.000), c = (0.000, −1.000, 0.000).

| T (K) | xx | yy | zz | yz | xz | xy | Mean as particles | Mean between branches | Mean in total | Width ÷ frequency, capped at 100%, mean by heat capacity |
| --- | --- | --- | --- | --- | --- | --- | --- | --- | --- | --- |
| 50 | 1.923 | 1.107 | 1.172 | 0.000 | 0.000 | 0.000 | 1.312 | 0.089 | 1.401 | 0.7% |
| 100 | 0.940 | 0.570 | 0.561 | 0.000 | 0.000 | 0.000 | 0.577 | 0.113 | 0.690 | 1.7% |
| 150 | 0.688 | 0.417 | 0.409 | 0.000 | 0.000 | 0.000 | 0.380 | 0.125 | 0.504 | 2.6% |
| 200 | 0.574 | 0.347 | 0.342 | 0.000 | 0.000 | 0.000 | 0.288 | 0.132 | 0.421 | 3.4% |
| 300 | 0.463 | 0.281 | 0.282 | 0.000 | 0.000 | 0.000 | 0.200 | 0.142 | 0.342 | 5.0% |
| 400 | 0.405 | 0.250 | 0.254 | 0.000 | 0.000 | 0.000 | 0.156 | 0.147 | 0.303 | 6.6% |
| 500 | 0.369 | 0.232 | 0.238 | 0.000 | 0.000 | 0.000 | 0.129 | 0.150 | 0.279 | 8.2% |
| 600 | 0.343 | 0.220 | 0.228 | 0.000 | 0.000 | 0.000 | 0.111 | 0.153 | 0.264 | 9.8% |
| 750 | 0.315 | 0.209 | 0.218 | 0.000 | 0.000 | 0.000 | 0.092 | 0.155 | 0.247 | 12.2% |
| 900 | 0.295 | 0.201 | 0.211 | 0.000 | 0.000 | 0.000 | 0.080 | 0.156 | 0.236 | 14.6% |

At 300 K the principal values are 0.281, 0.282 and 0.463, and the terms between branches give 41% of the mean. From 300 to 600 K the mean goes as T to the power −0.38, where particles with a classical heat capacity would give −1. The value at 50 K hangs on few modes, and is the least sure.

With the heat capacity C, the mean conductivity gives the diffusivity κ/C, which sets how fast a change of temperature spreads, and the effusivity √(κC), which sets how much heat a surface takes up.

| T (K) | κ (W/(m K)) | C (MJ/(m³ K)) | Diffusivity (mm²/s) | Effusivity (W √s/(m² K)) |
| --- | --- | --- | --- | --- |
| 100 | 0.690 | 0.968 | 0.713 | 820 |
| 300 | 0.342 | 1.27 | 0.269 | 660 |
| 600 | 0.264 | 1.33 | 0.198 | 590 |

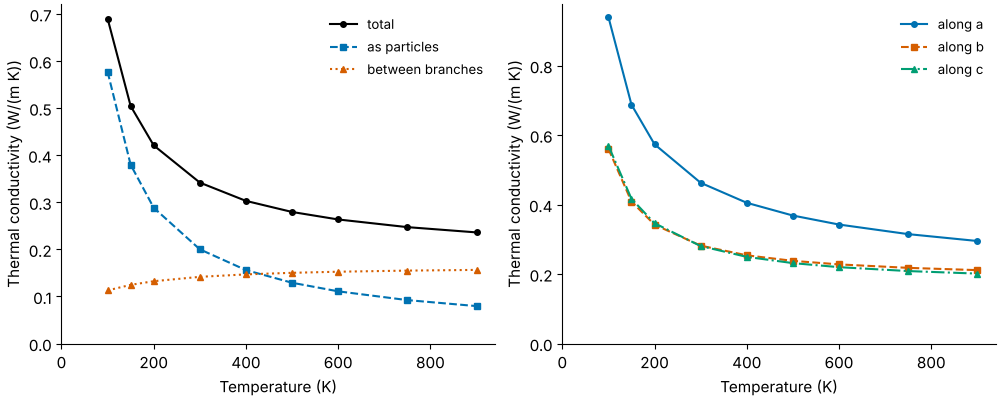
The lattice's thermal conductivity of S1, from the first run (on a mesh, with Lorentzian lines), as the mean over directions with its two parts (left), and in total along the conventional cell's axes (right).

#### Which phonons carry it

| Frequency (THz) | Particle conductivity at 300 K (mW/(m K)) |
| --- | --- |
| 0.00 to 0.70 | 100.6 |
| 0.70 to 1.40 | 50.9 |
| 1.40 to 2.09 | 19.3 |
| 2.09 to 2.79 | 4.3 |
| 2.79 to 3.49 | 1.2 |
| 3.49 to 4.19 | 0.9 |
| 4.19 to 4.89 | 2.3 |
| 4.89 to 5.59 | 2.7 |
| 5.59 to 6.28 | 0.9 |
| 6.28 to 6.98 | 0.0 |
| 6.98 to 7.68 | 0.0 |
| 7.68 to 8.38 | 0.0 |
| 8.38 to 9.08 | 0.0 |
| 9.08 to 9.77 | 0.0 |
| 9.77 to 10.47 | 0.0 |
| 10.47 to 11.17 | 0.0 |
| 11.17 to 11.87 | 0.0 |
| 11.87 to 12.57 | 0.0 |
| 12.57 to 13.26 | 6.2 |
| 13.26 to 13.96 | 10.8 |

| Mean free path up to (nm) | Share of the particle conductivity |
| --- | --- |
| 0.12 | 0.5% |
| 0.24 | 2.7% |
| 0.48 | 6.4% |
| 0.96 | 13.4% |
| 1.9 | 25.2% |
| 3.9 | 38.6% |
| 7.7 | 53.5% |
| 15 | 69.0% |
| 31 | 81.0% |

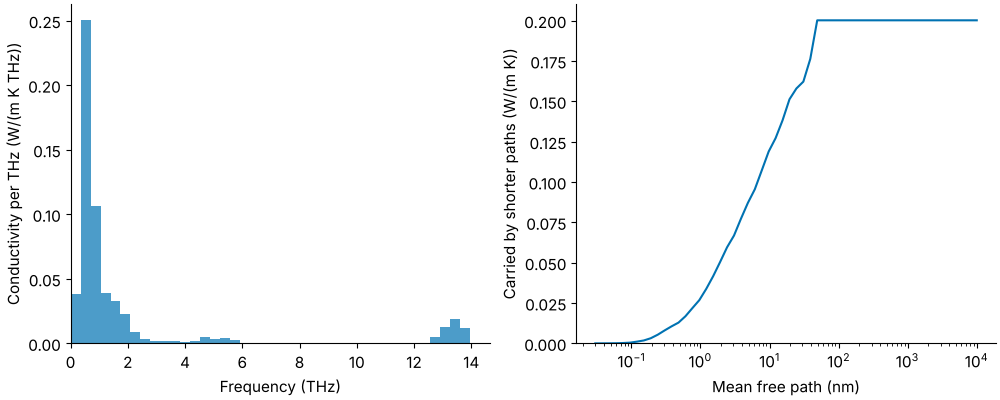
Which phonons of S1 carry the particle part of the conductivity at 300 K, by frequency (left) and accumulated over mean free path (right). Half of it comes from under 0.7 THz, and half from paths shorter than 6.4 nm.

Walls a distance L apart add a rate of about v/L to each mode. This is the mean conductivity with them, taking the terms between branches as unchanged, beside that of an isotopically pure crystal.

| T (K) | Large crystal | L = 10 nm | L = 30 nm | L = 100 nm | L = 1,000 nm | No isotopes |
| --- | --- | --- | --- | --- | --- | --- |
| 100 | 0.690 | 0.317 | 0.425 | 0.542 | 0.665 | unbounded in this theory |
| 300 | 0.342 | 0.259 | 0.294 | 0.321 | 0.339 | unbounded in this theory |
| 600 | 0.264 | 0.231 | 0.248 | 0.258 | 0.263 | unbounded in this theory |

#### Convergence

At 300 K, as means over directions in W/(m K):

| Run | Wave vectors | Range of the constants (Å) | As particles | Between branches | Total |
| --- | --- | --- | --- | --- | --- |
| Main | 168 | 6.64 | 0.200 | 0.142 | 0.342 |
| Coarser mesh | 60 | 6.64 | 0.198 | 0.125 | 0.323 |
| Coarser mesh and shorter range | 60 | 5.45 | 0.215 | 0.123 | 0.339 |

The bar below also uses the test against r²SCAN+rVV10 that was made for the thermal expansion, in which the potential's harmonic forces were 0.98 times DFT's, and its anharmonic ones 0.97 times.

The runs' differences give an error bar on the mean at 300 K. Where the finer mesh gives more, what a mesh misses is taken to go as its spacing. The particle part goes as the harmonic constants to the power 3.5, over the square of the cubic ones, and the coherence roughly as the root of the harmonic ones. Scaling each set to match DFT's forces gives the last two rows.

| Source | Arithmetic | Change (W/(m K)) |
| --- | --- | --- |
| Mesh, carried on to an endless one | (0.342 − 0.323)/(∛(168/60) − 1) | 0.046 |
| Range of the constants | 0.339 − 0.323 | 0.016 |
| The potential against DFT, in the particle part | 0.200 × (0.97²/0.98^3.5 − 1) | 0.002 |
| The potential against DFT, in the coherence | 0.142 × (1/√0.98 − 1) | 0.001 |

The root of the sum of their squares is 0.049 W/(m K).

A finite mesh misses the longest sound waves, and relaxation times treat collisions that keep the crystal momentum as if they resisted the flow. Both tend to make the value too low, and leaving out four-phonon scattering and defects makes it too high.

### The polymorph's values

At 300 K the mean is 0.34 ± 0.05 W/(m K). That bar is the mean's alone, and covers the mesh and the range of the third-order constants, and the potential's difference from DFT. It doesn't cover the harmonic supercell's size, four-phonon scattering, the shift of frequencies with temperature or defects, which may matter more.

At 300 K S1 conducts 0.463, 0.282 and 0.281 W/(m K) along its conventional axes a, b and c. Half of its particle part comes from mean free paths under 6.4 nm, and grains of 30 nm would bring the mean down to 0.294 W/(m K).

A screw axis or glide plane pairs bands on the zone's faces. Where the mesh has points there, their heat can be counted as coherence, so that share may be too high and the particle part too low. The total is hardly affected, but the figures for grains and free paths rest on the particle part. For F in S1 57% of the rms force isn't harmonic at 300 K, so that element's motion is rough from there. No separate long-range electric term is added to the phonons, so the splitting of longitudinal from transverse optical modes is missing at Γ and rough near it. The values are for a perfect crystal, and assume that the phase survives at each temperature.



Further known sources of error: the mesh of k-points or wave vectors.

## Inelastic neutron scattering of polymorph S1

The phonons here are calculated in the learned interatomic potential that was used for the structure search.

A neutron that creates a phonon loses that phonon's energy, so the scattering at each momentum transfer Q maps the spectrum. For one mode of angular frequency ω and eigenvector e, the strength is |Σ b·exp(−Q·U·Q/2)·(Q·e)/√m|²·(n + 1)·ħ/(2ω). Σ runs over the primitive cell's N atoms, b is the natural element's coherent scattering length in pymatgen's table, U the atom's mean square displacement, m its mass and n the mode's occupation. The dynamical matrix is taken at Q with the atoms' positions in its phases, so e already holds the phase factor through which the atoms interfere. S(Q, E) is the sum of the strengths in an energy bin, averaged over the directions of Q, and divided by N and by the bin's width. Modes under 0.1 THz are left out.

### Polymorph S1

The phonons are the learned potential's, from a supercell of 1280 atoms. In each of 40 shells of Q, 0.25 1/Å thick, 100 vectors were drawn at random. The table gives S(Q, E) in thousandths of fm² per meV and atom, averaged over ranges of Q in 1/Å. Empty rows are skipped. Below the optical modes the scattering comes from few of the vectors, and is the least sure. Warming fills the low modes, but its thermal factor also weakens every one-phonon line, so the warm spectrum can lie under the cold one at high energies.

| Energy (meV) | 20 K, Q 0 to 2 | 20 K, Q 2 to 4 | 20 K, Q 4 to 6 | 20 K, Q 6 to 8 | 20 K, Q 8 to 10 | 300 K, Q 2 to 10 |
| --- | --- | --- | --- | --- | --- | --- |
| 0.0 to 1.5 | 1.7 | 17.1 | 32.5 | 51.0 | 70.6 | 231.4 |
| 1.5 to 3.0 | 2.8 | 33.4 | 72.8 | 131.6 | 219.2 | 419.0 |
| 3.0 to 4.5 | 6.8 | 60.9 | 144.6 | 261.6 | 404.9 | 544.3 |
| 4.5 to 6.0 | 8.4 | 67.0 | 164.0 | 301.1 | 447.4 | 451.0 |
| 6.0 to 7.5 | 6.1 | 50.8 | 126.0 | 233.1 | 354.6 | 317.3 |
| 7.5 to 9.0 | 4.7 | 37.6 | 92.7 | 167.7 | 247.3 | 195.9 |
| 9.0 to 10.5 | 4.5 | 32.9 | 83.5 | 151.0 | 226.2 | 160.6 |
| 10.5 to 12.0 | 5.5 | 34.7 | 90.7 | 145.4 | 205.6 | 115.2 |
| 12.0 to 13.5 | 2.8 | 19.2 | 47.4 | 80.4 | 108.7 | 49.3 |
| 13.5 to 15.0 | 3.0 | 20.6 | 50.7 | 80.0 | 108.1 | 41.6 |
| 15.0 to 16.5 | 1.3 | 7.5 | 15.5 | 27.3 | 32.3 | 11.0 |
| 16.5 to 18.0 | 1.1 | 6.7 | 17.0 | 28.9 | 40.9 | 19.4 |
| 18.0 to 19.5 | 4.1 | 28.2 | 66.5 | 112.5 | 142.9 | 58.1 |
| 19.5 to 21.0 | 4.2 | 25.6 | 64.0 | 110.5 | 149.4 | 57.9 |
| 21.0 to 22.5 | 3.0 | 18.8 | 45.6 | 79.1 | 112.8 | 41.9 |
| 22.5 to 24.0 | 3.9 | 30.9 | 76.4 | 131.0 | 185.0 | 71.8 |
| 24.0 to 25.5 | 0.4 | 3.3 | 6.4 | 10.8 | 15.1 | 5.1 |
| 25.5 to 27.0 | 0.0 | 0.0 | 0.0 | 0.0 | 0.0 | 0.0 |
| 30.0 to 31.5 | 0.8 | 3.5 | 10.0 | 19.2 | 28.7 | 12.5 |
| 52.5 to 54.0 | 0.3 | 1.3 | 4.2 | 6.7 | 9.7 | 3.2 |
| 54.0 to 55.5 | 0.5 | 2.2 | 7.3 | 12.8 | 18.0 | 5.8 |
| 55.5 to 57.0 | 0.7 | 2.9 | 9.3 | 15.9 | 23.7 | 7.3 |
| 57.0 to 58.5 | 0.2 | 0.7 | 1.7 | 3.1 | 5.0 | 1.5 |

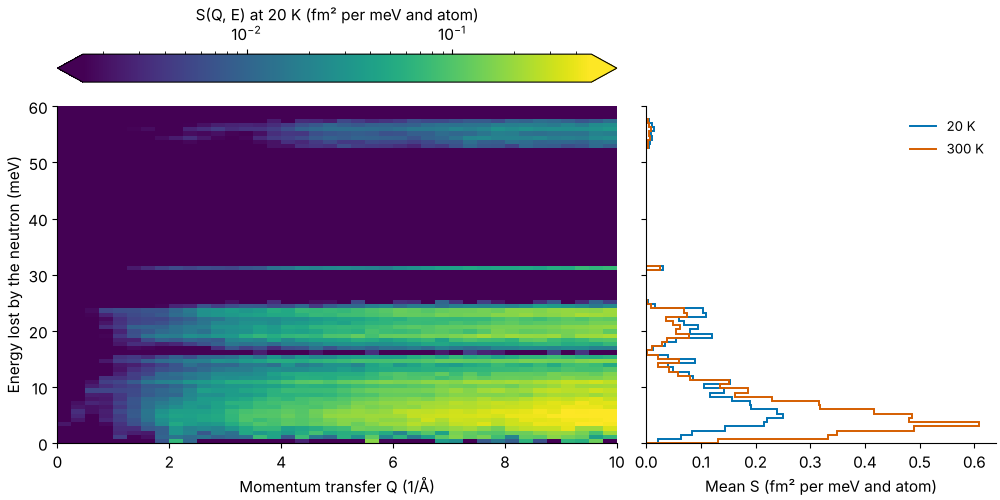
The coherent one-phonon scattering by a powder of S1 at 20 K (left, on a logarithmic scale), and its mean over Q from 2 to 10 1/Å at two temperatures (right). The speckle comes from sampling 100 vectors in each shell of Q.

These are the peaks of the mean spectrum at 20 K. A peak is a bin, 0.75 meV wide, that stands over three combined standard errors above the dip between it and any higher one. The search starts after the first bin that lies wholly above 0.1 THz, and at most the ten highest are listed.

| Energy (meV) | THz | S (fm² per meV and atom) | Standard error of S over ten batches of directions |
| --- | --- | --- | --- |
| 4.9 | 1.18 | 0.2506 | ±0.0035 |
| 9.4 | 2.27 | 0.1414 | ±0.0015 |
| 10.9 | 2.63 | 0.1527 | ±0.0016 |
| 14.6 | 3.54 | 0.0899 | ±0.0019 |
| 19.1 | 4.63 | 0.1204 | ±0.0029 |
| 20.6 | 4.99 | 0.0939 | ±0.0013 |
| 22.9 | 5.53 | 0.1087 | ±0.0015 |
| 31.1 | 7.53 | 0.0307 | ±0.0009 |
| 54.4 | 13.15 | 0.0114 | ±0.0002 |
| 55.9 | 13.52 | 0.0151 | ±0.0003 |

### Limits

As a test, six supercells were drawn from the harmonic phonons' own distribution of displacements, with zero-point motion. This is the rms force that the harmonic constants miss in them, as a share of the whole, at the first of 100, 300 and 600 K where it passes 40%. The test's supercell is smaller than the phonons', and has harmonic constants of its own. A large share need not shift an element's mean frequency much.

| T (K) | All atoms of S1 | F | S | Cs | Re |
| --- | --- | --- | --- | --- | --- |
| 300 | 24% | 57% | 22% | 42% | 16% |

The bars cover the sampling alone. Incoherent scattering, absorption, scattering by several phonons and the modes' widths are left out, as is which Q and E an instrument can reach. For F in S1 57% of the rms force isn't harmonic at 300 K, so that element's motion is rough from there. No separate long-range electric term is added to the phonons, so the splitting of longitudinal from transverse optical modes is missing at Γ and rough near it.

## Powder patterns and thermal motion of polymorph S1

DFT here is VASP in r²SCAN+rVV10.

The phonons here are calculated in the learned interatomic potential that was used for the structure search.

A powder pattern is how a laboratory would recognise the phase. The lines' places follow from the cell by Bragg's law, λ = 2d sin θ, and their strengths from the structure factor F = Σ f·exp(−2π² g·U·g)·exp(2πi g·r), summed over the atoms. Here g is the reciprocal vector of length 1/d, r an atom's place, U its tensor of mean square displacements, and f its scattering strength. For X-rays f starts at the atomic number and falls with sin θ/λ, and for neutrons it's a fixed length, which doesn't grow with the atomic number. Both come from standard tables for neutral, natural atoms. The wavelength is set to λ = 1.5406 Å (copper Kα₁) throughout.

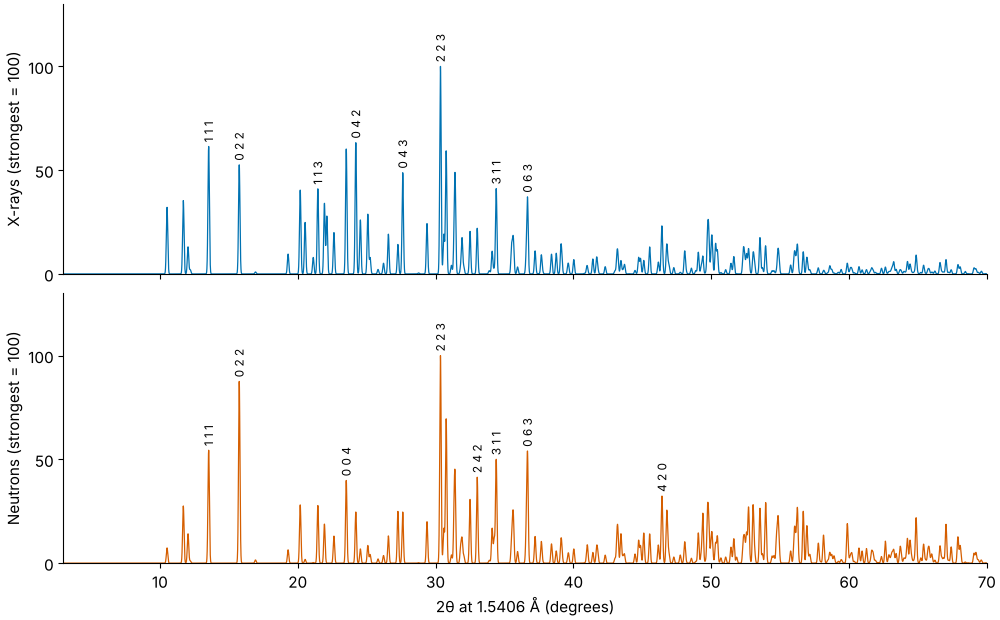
The calculated powder pattern of S1, for X-rays (top) and neutrons (bottom). Lines are given a full width of 0.12°, and some strong peaks are labelled, in the conventional cell of S1, by the reflection that adds the most at their top.

### Polymorph S1

DFT's static cell, in Cmc2_1, has a = 7.940, b = 16.717 and c = 14.958 Å, with α = 90.0°, β = 90.0° and γ = 90.0°. The thermal strain comes from the learned potential's phonons in twelve strained cells. To first order it is the elastic compliance times Σ E·γ/V, where E is a mode's energy with its zero-point part, γ its Grüneisen tensor and V the volume. At 300 K that gives 1.18%, 0.54% and 1.06% along a, b and c. The cell then has a = 8.033, b = 16.808 and c = 15.117 Å, with α = 90.0°, β = 90.0° and γ = 90.0°, which is 2.8% larger in volume. The fractional coordinates are left as DFT's.

#### Thermal motion

An atom of mass m has U = Σ E·e·e*/(m·ω²), averaged over the mesh's wave vectors and summed over the branches, where E is a mode's energy with its zero-point part and e the atom's part of its eigenvector. These come from the learned potential's harmonic phonons, on a mesh of 10×10×6. A finite mesh misses a little of the longest waves' motion. At 300 K the distinct sites have the following, in Å², with B = 8π²U for the mean.

| Element and Wyckoff letter | x | y | z | Least U | Middle | Greatest | Mean U | B |
| --- | --- | --- | --- | --- | --- | --- | --- | --- |
| F b | 0.7425 | 0.4761 | 0.5063 | 0.0233 | 0.0241 | 0.0621 | 0.0365 | 2.88 |
| S b | 0.2189 | 0.2031 | 0.3144 | 0.0126 | 0.0225 | 0.0275 | 0.0209 | 1.65 |
| S b | 0.2153 | 0.2322 | 0.0711 | 0.0127 | 0.0205 | 0.0212 | 0.0181 | 1.43 |
| S b | 0.2154 | 0.4073 | 0.2183 | 0.0124 | 0.0225 | 0.0268 | 0.0206 | 1.62 |
| Cs a | 0.0000 | 0.1159 | 0.5095 | 0.0199 | 0.0220 | 0.0335 | 0.0251 | 1.98 |
| Cs a | 0.5000 | 0.3743 | 0.3959 | 0.0194 | 0.0199 | 0.0322 | 0.0238 | 1.88 |
| Cs a | 0.0000 | 0.0596 | 0.1542 | 0.0160 | 0.0206 | 0.0318 | 0.0228 | 1.80 |
| Cs a | 0.5000 | 0.0975 | 0.4786 | 0.0201 | 0.0225 | 0.0343 | 0.0256 | 2.02 |
| Cs a | 0.5000 | 0.0925 | 0.1729 | 0.0197 | 0.0240 | 0.0381 | 0.0273 | 2.16 |
| Cs a | 0.5000 | 0.1294 | 0.9293 | 0.0167 | 0.0202 | 0.0258 | 0.0209 | 1.65 |
| Re b | 0.1472 | 0.2809 | 0.2022 | 0.0106 | 0.0117 | 0.0124 | 0.0116 | 0.91 |

| T (K) | Mean U of F | Mean U of S | Mean U of Cs | Mean U of Re |
| --- | --- | --- | --- | --- |
| 0 | 0.0073 | 0.0036 | 0.0024 | 0.0011 |
| 100 | 0.0139 | 0.0076 | 0.0084 | 0.0040 |
| 200 | 0.0249 | 0.0136 | 0.0163 | 0.0078 |
| 300 | 0.0365 | 0.0199 | 0.0243 | 0.0116 |
| 400 | 0.0482 | 0.0262 | 0.0323 | 0.0154 |
| 600 | 0.0719 | 0.0391 | 0.0484 | 0.0230 |
| 900 | 0.1075 | 0.0585 | 0.0725 | 0.0345 |

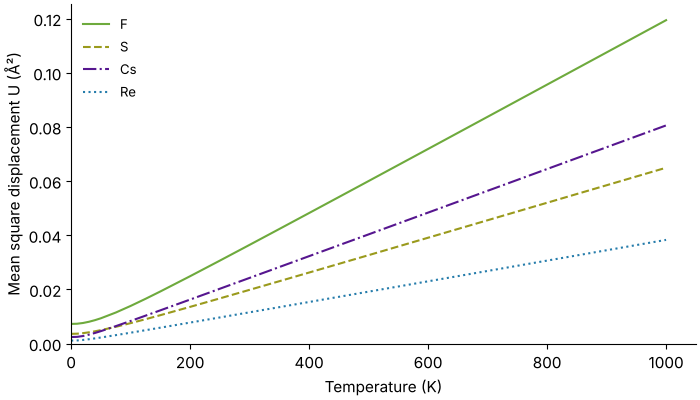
The harmonic mean square displacement along one direction in S1, averaged over directions and over each element's atoms. What remains at 0 K is zero-point motion.

#### The strongest X-ray line, worked through

For 2 2 3, d = 2.9420 Å, so 2θ = 30.36° and sin θ/λ = 0.1700 per Å. Each element's sum is over its atoms in the calculated cell of 32, and holds their phases and thermal factors.

| Element | f (electrons) | Sum, real part | Imaginary part |
| --- | --- | --- | --- |
| F | 7.23 | 0.161 | −1.075 |
| S | 11.97 | 2.678 | −3.786 |
| Cs | 45.94 | 3.160 | −6.716 |
| Re | 65.59 | 0.252 | −0.318 |

Adding f times each sum gives |F| = 429.3 electrons. The line's strength is |F|² times the number of equivalent reflections, 8, times the Lorentz and polarisation factor (1 + cos²2θ)/(sin²θ·cos θ) = 26.4. Neutrons have the same form without the factor 1 + cos²2θ.

#### Lines

From 2θ = 3.1° to 70°, 214 distinct reflections reach 1% of the strongest for X-rays or for neutrons. These are the 150 strongest. Reflections that overlap are listed apart.

| h k l | d (Å) | 2θ (°) | Equivalents | X-ray F (electrons) | X-ray strength (strongest = 100) | Neutron F (fm) | Neutron strength (strongest = 100) |
| --- | --- | --- | --- | --- | --- | --- | --- |
| 0 2 0 | 8.4038 | 10.52 | 2 | 162.9 | 32.1 | 12.1 | 7.3 |
| 0 0 2 | 7.5585 | 11.70 | 2 | 190.4 | 35.4 | 26.0 | 27.5 |
| 0 2 1 | 7.3451 | 12.04 | 4 | 84.2 | 13.0 | 13.6 | 14.1 |
| 1 1 1 | 6.5353 | 13.54 | 8 | 145.5 | 61.4 | 21.1 | 54.4 |
| 0 2 2 | 5.6198 | 15.76 | 4 | 222.1 | 52.6 | 44.0 | 87.5 |
| 1 3 0 | 4.5951 | 19.30 | 4 | 116.7 | 9.6 | 14.6 | 6.4 |
| 1 3 1 | 4.3965 | 20.18 | 8 | 177.5 | 40.4 | 22.5 | 28.1 |
| 0 2 3 | 4.3216 | 20.53 | 4 | 200.3 | 24.8 | 8.2 | 1.8 |
| 0 4 0 | 4.2019 | 21.13 | 2 | 165.2 | 7.9 | 4.7 | 0.3 |
| 1 1 3 | 4.1373 | 21.46 | 8 | 190.7 | 41.0 | 23.7 | 27.7 |
| 0 4 1 | 4.0484 | 21.94 | 4 | 251.2 | 34.0 | 28.2 | 18.8 |
| 2 0 0 | 4.0165 | 22.11 | 2 | 324.1 | 27.8 | 1.3 | 0.0 |
| 1 3 2 | 3.9265 | 22.63 | 8 | 140.5 | 19.9 | 17.1 | 13.0 |
| 0 0 4 | 3.7792 | 23.52 | 2 | 508.4 | 60.2 | 62.1 | 39.8 |
| 0 4 2 | 3.6726 | 24.21 | 4 | 379.7 | 63.2 | 35.5 | 24.6 |
| 2 2 0 | 3.6238 | 24.55 | 4 | 247.0 | 26.0 | 19.0 | 6.9 |
| 2 0 2 | 3.5468 | 25.09 | 4 | 265.9 | 28.8 | 21.6 | 8.5 |
| 2 2 1 | 3.5240 | 25.25 | 8 | 98.5 | 7.8 | 10.7 | 4.1 |
| 1 3 3 | 3.3954 | 26.23 | 8 | 83.5 | 5.2 | 10.5 | 3.7 |
| 1 1 4 | 3.3510 | 26.58 | 8 | 163.0 | 19.1 | 20.0 | 13.1 |
| 2 2 2 | 3.2677 | 27.27 | 8 | 144.4 | 14.2 | 28.3 | 24.9 |
| 0 4 3 | 3.2271 | 27.62 | 4 | 383.2 | 48.7 | 40.3 | 24.6 |
| 1 5 1 | 3.0376 | 29.38 | 8 | 204.1 | 24.2 | 27.2 | 19.9 |
| 2 2 3 | 2.9420 | 30.36 | 8 | 429.3 | 100.0 | 62.8 | 100.0 |
| 1 3 4 | 2.9189 | 30.60 | 8 | 188.3 | 18.9 | 25.7 | 16.5 |
| 2 4 0 | 2.9033 | 30.77 | 4 | 474.0 | 59.2 | 74.9 | 69.4 |
| 1 5 2 | 2.8688 | 31.15 | 8 | 89.9 | 4.1 | 12.8 | 4.0 |
| 2 4 1 | 2.8512 | 31.35 | 8 | 164.7 | 13.7 | 29.5 | 20.8 |
| 0 2 5 | 2.8449 | 31.42 | 4 | 413.6 | 43.1 | 54.6 | 35.4 |
| 0 4 4 | 2.8099 | 31.82 | 4 | 107.6 | 2.8 | 25.2 | 7.4 |
| 0 6 0 | 2.8013 | 31.92 | 2 | 373.3 | 17.0 | 44.1 | 11.2 |
| 1 1 5 | 2.7903 | 32.05 | 8 | 81.5 | 3.2 | 12.3 | 3.5 |
| 2 0 4 | 2.7524 | 32.50 | 4 | 292.3 | 20.0 | 51.5 | 29.6 |
| 2 4 2 | 2.7103 | 33.02 | 8 | 220.5 | 22.0 | 43.7 | 41.4 |
| 0 6 2 | 2.6267 | 34.11 | 4 | 227.6 | 10.9 | 40.4 | 16.7 |
| 2 2 4 | 2.6156 | 34.25 | 8 | 73.7 | 2.3 | 23.6 | 11.2 |
| 3 1 1 | 2.6048 | 34.40 | 8 | 315.2 | 41.1 | 49.8 | 49.9 |
| 1 3 5 | 2.5257 | 35.51 | 8 | 178.0 | 12.2 | 22.1 | 9.2 |
| 0 0 6 | 2.5195 | 35.60 | 2 | 318.2 | 9.7 | 58.4 | 16.1 |
| 2 4 3 | 2.5156 | 35.66 | 8 | 168.5 | 10.9 | 26.1 | 12.8 |
| 3 1 2 | 2.4960 | 35.95 | 8 | 94.6 | 3.4 | 17.4 | 5.6 |
| 0 4 5 | 2.4541 | 36.59 | 4 | 218.2 | 8.6 | 41.8 | 15.7 |
| 0 6 3 | 2.4484 | 36.68 | 4 | 441.6 | 35.1 | 75.0 | 50.2 |
| 0 2 6 | 2.4134 | 37.23 | 4 | 243.2 | 10.3 | 37.0 | 11.9 |
| 3 3 1 | 2.3856 | 37.68 | 8 | 163.5 | 9.1 | 24.7 | 10.4 |
| 3 1 3 | 2.3415 | 38.41 | 8 | 171.1 | 9.5 | 23.8 | 9.3 |
| 2 2 5 | 2.3215 | 38.76 | 8 | 176.8 | 10.0 | 19.1 | 5.9 |
| 2 4 4 | 2.3024 | 39.09 | 8 | 157.0 | 7.7 | 17.8 | 5.0 |
| 1 7 0 | 2.3005 | 39.13 | 4 | 163.4 | 4.2 | 23.2 | 4.3 |
| 2 6 1 | 2.2715 | 39.65 | 8 | 108.1 | 3.5 | 16.1 | 4.0 |
| 0 6 4 | 2.2505 | 40.03 | 4 | 215.8 | 6.9 | 30.0 | 6.9 |
| 1 7 2 | 2.2008 | 40.98 | 8 | 97.2 | 2.7 | 15.6 | 3.6 |
| 2 6 2 | 2.1983 | 41.03 | 8 | 82.5 | 1.9 | 20.7 | 6.3 |
| 3 3 3 | 2.1784 | 41.42 | 8 | 162.0 | 7.2 | 19.0 | 5.2 |
| 1 5 5 | 2.1647 | 41.69 | 8 | 162.3 | 7.1 | 22.0 | 6.9 |
| 0 4 6 | 2.1608 | 41.77 | 4 | 130.0 | 2.3 | 24.9 | 4.4 |
| 2 0 6 | 2.1343 | 42.31 | 4 | 163.4 | 3.5 | 23.6 | 3.9 |
| 3 5 0 | 2.0943 | 43.16 | 4 | 173.1 | 3.8 | 16.3 | 1.8 |
| 2 4 5 | 2.0941 | 43.16 | 8 | 109.5 | 3.0 | 25.0 | 8.4 |
| 0 2 7 | 2.0916 | 43.22 | 4 | 169.4 | 3.6 | 27.6 | 5.1 |
| 2 6 3 | 2.0905 | 43.24 | 8 | 117.9 | 3.5 | 23.5 | 7.3 |
| 0 8 1 | 2.0809 | 43.45 | 4 | 228.1 | 6.4 | 46.3 | 14.1 |
| 1 1 7 | 2.0696 | 43.70 | 8 | 98.4 | 2.4 | 17.5 | 4.0 |
| 3 3 4 | 2.0355 | 44.47 | 8 | 84.9 | 1.7 | 18.6 | 4.4 |
| 0 8 2 | 2.0242 | 44.73 | 4 | 260.2 | 7.8 | 41.7 | 10.9 |
| 3 5 2 | 2.0183 | 44.87 | 8 | 178.7 | 7.3 | 25.7 | 8.2 |
| 4 0 0 | 2.0083 | 45.11 | 2 | 339.4 | 6.5 | 68.5 | 14.5 |
| 3 1 5 | 1.9904 | 45.54 | 8 | 242.1 | 13.0 | 34.0 | 14.1 |
| 1 7 4 | 1.9650 | 46.16 | 8 | 148.3 | 4.7 | 25.1 | 7.5 |
| 1 5 6 | 1.9554 | 46.40 | 8 | 203.4 | 8.8 | 29.1 | 10.0 |
| 1 3 7 | 1.9545 | 46.42 | 8 | 203.7 | 8.8 | 30.4 | 10.9 |
| 4 2 0 | 1.9532 | 46.45 | 4 | 269.9 | 7.7 | 50.1 | 14.8 |
| 4 0 2 | 1.9409 | 46.77 | 4 | 309.8 | 10.0 | 56.5 | 18.5 |
| 0 8 3 | 1.9391 | 46.81 | 4 | 217.2 | 4.9 | 37.0 | 8.0 |
| 4 2 1 | 1.9371 | 46.86 | 8 | 111.6 | 2.6 | 18.6 | 4.0 |
| 3 5 3 | 1.9340 | 46.94 | 8 | 132.3 | 3.6 | 17.8 | 3.6 |
| 2 4 6 | 1.9029 | 47.76 | 8 | 63.0 | 0.8 | 18.7 | 3.9 |
| 4 2 2 | 1.8911 | 48.07 | 8 | 219.8 | 9.5 | 27.7 | 8.5 |
| 2 2 7 | 1.8551 | 49.07 | 8 | 236.3 | 10.5 | 36.9 | 14.6 |
| 2 8 1 | 1.8476 | 49.28 | 8 | 139.3 | 3.6 | 20.3 | 4.4 |
| 0 2 8 | 1.8436 | 49.39 | 4 | 300.5 | 8.3 | 67.0 | 23.7 |
| 3 5 4 | 1.8319 | 49.73 | 8 | 293.3 | 15.6 | 45.1 | 21.3 |
| 2 6 5 | 1.8293 | 49.81 | 8 | 258.1 | 12.1 | 29.9 | 9.3 |
| 1 1 8 | 1.8285 | 49.83 | 8 | 203.6 | 7.5 | 29.2 | 8.9 |
| 3 1 6 | 1.8241 | 49.96 | 8 | 129.8 | 3.0 | 22.2 | 5.1 |
| 4 2 3 | 1.8212 | 50.04 | 8 | 303.3 | 16.5 | 34.1 | 12.0 |
| 1 9 0 | 1.8190 | 50.11 | 4 | 198.8 | 3.5 | 28.8 | 4.3 |
| 4 4 0 | 1.8119 | 50.32 | 4 | 401.6 | 14.3 | 42.8 | 9.4 |
| 2 8 2 | 1.8076 | 50.45 | 8 | 245.4 | 10.6 | 34.9 | 12.5 |
| 3 7 1 | 1.7752 | 51.43 | 8 | 169.7 | 4.8 | 27.2 | 7.3 |
| 1 9 2 | 1.7685 | 51.64 | 8 | 223.5 | 8.3 | 34.5 | 11.7 |
| 1 3 8 | 1.7476 | 52.31 | 8 | 161.8 | 4.2 | 22.4 | 4.8 |
| 2 8 3 | 1.7462 | 52.35 | 8 | 224.8 | 8.2 | 26.8 | 6.9 |
| 3 3 6 | 1.7438 | 52.43 | 8 | 209.3 | 7.1 | 32.6 | 10.2 |
| 3 7 2 | 1.7396 | 52.57 | 8 | 242.6 | 9.4 | 38.6 | 14.2 |
| 4 2 4 | 1.7352 | 52.71 | 8 | 268.7 | 11.5 | 52.4 | 26.1 |
| 0 8 5 | 1.7253 | 53.04 | 4 | 315.9 | 7.8 | 74.1 | 25.8 |
| 0 4 8 | 1.7234 | 53.10 | 4 | 237.5 | 4.4 | 29.9 | 4.2 |
| 3 5 5 | 1.7216 | 53.16 | 8 | 127.4 | 2.5 | 21.2 | 4.2 |
| 0 6 7 | 1.7103 | 53.54 | 4 | 367.1 | 10.4 | 60.6 | 17.0 |
| 2 0 8 | 1.7098 | 53.55 | 4 | 261.3 | 5.2 | 39.4 | 7.2 |
| 4 4 3 | 1.7050 | 53.72 | 8 | 141.1 | 3.0 | 22.0 | 4.5 |
| 1 7 6 | 1.6988 | 53.93 | 8 | 219.0 | 7.3 | 34.3 | 10.8 |
| 2 6 6 | 1.6977 | 53.97 | 8 | 221.5 | 7.4 | 47.3 | 20.5 |
| 3 7 3 | 1.6847 | 54.42 | 8 | 102.4 | 1.6 | 19.3 | 3.4 |
| 0 10 0 | 1.6808 | 54.56 | 2 | 204.7 | 1.5 | 39.7 | 3.5 |
| 2 2 8 | 1.6755 | 54.74 | 8 | 95.2 | 1.3 | 36.2 | 11.7 |
| 3 1 7 | 1.6726 | 54.84 | 8 | 261.2 | 9.9 | 45.8 | 18.7 |
| 0 10 1 | 1.6705 | 54.92 | 4 | 276.5 | 5.5 | 42.5 | 8.0 |
| 0 2 9 | 1.6471 | 55.77 | 4 | 248.0 | 4.3 | 36.8 | 5.9 |
| 4 2 5 | 1.6406 | 56.01 | 8 | 170.0 | 4.0 | 24.6 | 5.2 |
| 1 9 4 | 1.6390 | 56.07 | 8 | 244.8 | 8.3 | 39.3 | 13.3 |
| 1 1 9 | 1.6363 | 56.17 | 8 | 203.3 | 5.7 | 33.5 | 9.7 |
| 4 4 4 | 1.6338 | 56.26 | 8 | 304.8 | 12.8 | 53.5 | 24.5 |
| 4 6 1 | 1.6227 | 56.68 | 8 | 281.2 | 10.7 | 54.3 | 25.0 |
| 3 7 4 | 1.6159 | 56.94 | 8 | 239.2 | 7.6 | 45.5 | 17.4 |
| 0 10 3 | 1.5944 | 57.78 | 4 | 179.6 | 2.1 | 46.1 | 8.7 |
| 2 8 5 | 1.5852 | 58.15 | 8 | 99.5 | 1.3 | 39.4 | 12.6 |
| 2 6 7 | 1.5736 | 58.62 | 8 | 154.1 | 3.0 | 20.5 | 3.4 |
| 4 0 6 | 1.5704 | 58.75 | 4 | 186.5 | 2.2 | 31.9 | 4.1 |
| 0 6 8 | 1.5665 | 58.91 | 4 | 89.3 | 0.5 | 29.0 | 3.4 |
| 4 2 6 | 1.5437 | 59.87 | 8 | 194.8 | 4.5 | 44.9 | 15.7 |
| 2 10 1 | 1.5423 | 59.92 | 8 | 96.4 | 1.1 | 26.9 | 5.6 |
| 0 10 4 | 1.5357 | 60.21 | 4 | 182.2 | 2.0 | 32.9 | 4.2 |
| 3 9 1 | 1.5239 | 60.73 | 8 | 107.2 | 1.3 | 22.4 | 3.8 |
| 2 10 2 | 1.5188 | 60.95 | 8 | 130.8 | 2.0 | 27.7 | 5.8 |
| 0 0 10 | 1.5117 | 61.27 | 2 | 266.9 | 2.0 | 60.3 | 6.8 |
| 3 5 7 | 1.5035 | 61.64 | 8 | 155.1 | 2.7 | 27.1 | 5.5 |
| 3 9 2 | 1.5012 | 61.74 | 8 | 117.9 | 1.5 | 24.2 | 4.3 |
| 2 10 3 | 1.4819 | 62.64 | 8 | 174.7 | 3.3 | 38.1 | 10.6 |
| 5 3 3 | 1.4765 | 62.89 | 8 | 84.0 | 0.8 | 21.6 | 3.4 |
| 4 4 6 | 1.4710 | 63.16 | 8 | 142.0 | 2.1 | 22.2 | 3.6 |
| 0 10 5 | 1.4690 | 63.25 | 4 | 321.9 | 5.5 | 40.6 | 5.9 |
| 3 9 3 | 1.4655 | 63.42 | 8 | 144.9 | 2.2 | 25.5 | 4.6 |
| 2 6 8 | 1.4594 | 63.71 | 8 | 95.6 | 1.0 | 27.8 | 5.5 |
| 3 7 6 | 1.4579 | 63.79 | 8 | 109.0 | 1.2 | 22.0 | 3.4 |
| 5 5 0 | 1.4495 | 64.20 | 4 | 116.1 | 0.7 | 31.9 | 3.6 |
| 4 2 7 | 1.4486 | 64.25 | 8 | 232.5 | 5.5 | 36.3 | 9.2 |
| 4 8 1 | 1.4450 | 64.43 | 8 | 214.3 | 4.7 | 39.1 | 10.7 |
| 4 6 5 | 1.4362 | 64.87 | 8 | 295.8 | 8.8 | 55.8 | 21.6 |
| 4 8 2 | 1.4256 | 65.41 | 8 | 206.3 | 4.2 | 36.4 | 9.1 |
| 3 9 4 | 1.4196 | 65.73 | 8 | 140.2 | 1.9 | 28.4 | 5.5 |
| 3 1 9 | 1.4178 | 65.82 | 8 | 145.3 | 2.0 | 31.0 | 6.5 |
| 3 5 8 | 1.4030 | 66.60 | 8 | 240.1 | 5.5 | 35.1 | 8.2 |
| 4 8 3 | 1.3949 | 67.04 | 8 | 239.3 | 5.3 | 47.7 | 15.1 |
| 4 4 7 | 1.3881 | 67.41 | 8 | 148.1 | 2.0 | 34.5 | 7.8 |
| 2 10 5 | 1.3796 | 67.88 | 8 | 96.3 | 0.8 | 27.7 | 5.0 |
| 3 3 9 | 1.3791 | 67.91 | 8 | 202.0 | 3.7 | 35.2 | 8.0 |
| 4 0 8 | 1.3762 | 68.07 | 4 | 244.3 | 2.7 | 43.2 | 6.0 |
| 1 5 10 | 1.3588 | 69.07 | 8 | 167.1 | 2.4 | 26.3 | 4.4 |

### Limits

As a test, six supercells were drawn from the harmonic phonons' own distribution of displacements, with zero-point motion. This is the rms force that the harmonic constants miss in them, as a share of the whole, at the first of 100, 300 and 600 K where it passes 40%. The test's supercell is smaller than the phonons', and has harmonic constants of its own. A large share need not shift an element's mean frequency much.

| T (K) | All atoms of S1 | F | S | Cs | Re |
| --- | --- | --- | --- | --- | --- |
| 300 | 24% | 57% | 22% | 42% | 16% |

Texture, absorption, anomalous scattering and diffuse scattering are left out. For F in S1 57% of the rms force isn't harmonic at 300 K, so that element's motion is rough from there. No separate long-range electric term is added to the phonons, so the splitting of longitudinal from transverse optical modes is missing at Γ and rough near it.

## Local structure and the atoms' vibrations of polymorph S1

The phonons here are calculated in the learned interatomic potential that was used for the structure search.

Total scattering and X-ray absorption fine structure see distances between atoms, blurred by vibration. Neighbours tend to move together, so the blur is less than their separate motions would give. For two atoms joined by the unit vector d, the mean square relative displacement is σ² = d·U₁·d + d·U₂·d − 2⟨(d·u₁)(d·u₂)⟩, where U is an atom's own mean square displacement and the last term is summed over all the phonons with their phases.

### Polymorph S1

The phonons are the learned potential's, from a supercell of 1280 atoms and a mesh of 10×10×6 wave vectors. Distances are those of its static structure, with no thermal expansion.

#### Near contacts

Each row is a set of contacts that symmetry makes equal, in the first shell of its two elements. Two elements are listed if their shortest distance is within 1.25 times the larger of their nearest-neighbour distances. A shell ends at the widest gap in their distances that begins within 1.35 times the shortest. σ² is in Å². The last column is the share of the two atoms' separate motion at 300 K that their moving together removes.

| Pair | Length (Å) | In the primitive cell | σ² at 20 K | σ² at 100 K | σ² at 200 K | σ² at 300 K | σ² at 450 K | σ² at 600 K | Correlation |
| --- | --- | --- | --- | --- | --- | --- | --- | --- | --- |
| S–F | 3.596 | 4 | 0.0091 | 0.0134 | 0.0225 | 0.0325 | 0.0478 | 0.0633 | 36% |
| S–F | 3.723 | 4 | 0.0106 | 0.0166 | 0.0288 | 0.0418 | 0.0618 | 0.0819 | 30% |
| Cs–F | 2.897 | 4 | 0.0066 | 0.0092 | 0.0152 | 0.0218 | 0.0320 | 0.0423 | 54% |
| Cs–F | 2.918 | 4 | 0.0067 | 0.0093 | 0.0153 | 0.0220 | 0.0323 | 0.0427 | 50% |
| Cs–F | 2.979 | 4 | 0.0078 | 0.0123 | 0.0214 | 0.0310 | 0.0459 | 0.0609 | 45% |
| Cs–F | 3.005 | 4 | 0.0080 | 0.0131 | 0.0230 | 0.0334 | 0.0495 | 0.0657 | 37% |
| Cs–F | 3.053 | 4 | 0.0091 | 0.0163 | 0.0291 | 0.0427 | 0.0634 | 0.0843 | 30% |
| Cs–F | 3.455 | 4 | 0.0154 | 0.0394 | 0.0753 | 0.1120 | 0.1673 | 0.2227 | −19% |
| Cs–S | 3.505 | 4 | 0.0051 | 0.0087 | 0.0152 | 0.0222 | 0.0328 | 0.0436 | 49% |
| Cs–S | 3.508 | 4 | 0.0053 | 0.0085 | 0.0148 | 0.0216 | 0.0319 | 0.0424 | 49% |
| Cs–S | 3.513 | 4 | 0.0043 | 0.0080 | 0.0141 | 0.0206 | 0.0305 | 0.0405 | 38% |
| Cs–S | 3.523 | 4 | 0.0044 | 0.0089 | 0.0161 | 0.0236 | 0.0350 | 0.0464 | 34% |
| Cs–S | 3.534 | 4 | 0.0050 | 0.0082 | 0.0144 | 0.0209 | 0.0309 | 0.0410 | 46% |
| Cs–S | 3.551 | 4 | 0.0060 | 0.0112 | 0.0202 | 0.0297 | 0.0442 | 0.0587 | 46% |
| Cs–S | 3.553 | 4 | 0.0055 | 0.0096 | 0.0170 | 0.0249 | 0.0369 | 0.0490 | 41% |
| Cs–S | 3.564 | 4 | 0.0048 | 0.0089 | 0.0159 | 0.0233 | 0.0346 | 0.0459 | 42% |
| Cs–S | 3.571 | 4 | 0.0053 | 0.0087 | 0.0154 | 0.0224 | 0.0332 | 0.0440 | 46% |
| Cs–S | 3.578 | 4 | 0.0050 | 0.0094 | 0.0169 | 0.0247 | 0.0367 | 0.0487 | 40% |
| Cs–S | 3.612 | 4 | 0.0056 | 0.0096 | 0.0170 | 0.0248 | 0.0368 | 0.0488 | 44% |
| Cs–S | 3.641 | 4 | 0.0054 | 0.0111 | 0.0204 | 0.0300 | 0.0446 | 0.0592 | 35% |
| Cs–S | 3.713 | 4 | 0.0058 | 0.0104 | 0.0186 | 0.0272 | 0.0404 | 0.0536 | 37% |
| Cs–S | 3.730 | 4 | 0.0052 | 0.0125 | 0.0233 | 0.0344 | 0.0512 | 0.0681 | 19% |
| Cs–S | 3.779 | 4 | 0.0074 | 0.0155 | 0.0288 | 0.0426 | 0.0635 | 0.0845 | 22% |
| Cs–S | 3.807 | 4 | 0.0067 | 0.0132 | 0.0241 | 0.0356 | 0.0529 | 0.0704 | 28% |
| Cs–S | 3.856 | 4 | 0.0078 | 0.0181 | 0.0341 | 0.0505 | 0.0753 | 0.1001 | 8% |
| Cs–S | 3.913 | 4 | 0.0073 | 0.0166 | 0.0310 | 0.0458 | 0.0683 | 0.0909 | 16% |
| Re–S | 2.193 | 4 | 0.0014 | 0.0014 | 0.0015 | 0.0018 | 0.0023 | 0.0029 | 93% |
| Re–S | 2.195 | 4 | 0.0014 | 0.0014 | 0.0015 | 0.0018 | 0.0024 | 0.0030 | 93% |
| Re–S | 2.201 | 4 | 0.0014 | 0.0014 | 0.0016 | 0.0018 | 0.0024 | 0.0030 | 92% |
| Re–Re | 2.348 | 2 | 0.0007 | 0.0008 | 0.0010 | 0.0014 | 0.0019 | 0.0025 | 94% |

Where a shell is narrow, a measurement sees its thermal σ² and the static variance of its lengths added together. By kind, and split at any gap of over 0.2 Å, these are:

| Pair | Contacts in the primitive cell | Mean length (Å) | Static variance (Å²) | Thermal σ² at 20 K (Å²) | At 300 K | Range of lengths (Å) | Range of σ² at 300 K |
| --- | --- | --- | --- | --- | --- | --- | --- |
| S–F | 8 | 3.659 | 0.0040 | 0.0098 | 0.0371 | 3.596 to 3.723 | 0.0325 to 0.0418 |
| Cs–F from 2.90 Å | 20 | 2.970 | 0.0032 | 0.0076 | 0.0302 | 2.897 to 3.053 | 0.0218 to 0.0427 |
| Cs–F from 3.46 Å | 4 | 3.455 | 0.0000 | 0.0154 | 0.1120 | 3.455 to 3.455 | 0.1120 to 0.1120 |
| Cs–S | 72 | 3.636 | 0.0161 | 0.0057 | 0.0292 | 3.505 to 3.913 | 0.0206 to 0.0505 |
| Re–S | 12 | 2.196 | 0.0000 | 0.0014 | 0.0018 | 2.193 to 2.201 | 0.0018 to 0.0018 |
| Re–Re | 2 | 2.348 | 0.0000 | 0.0007 | 0.0014 | 2.348 to 2.348 | 0.0014 to 0.0014 |

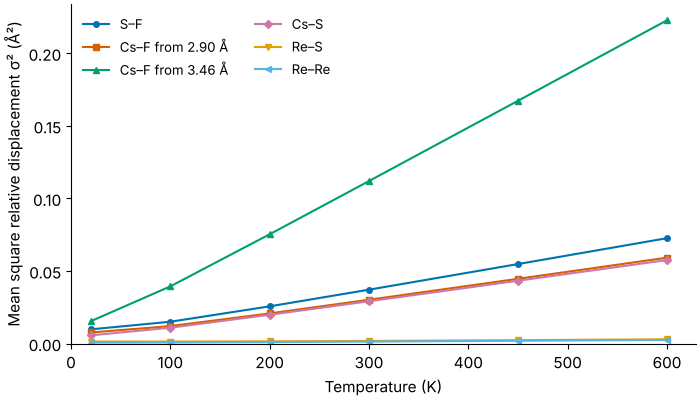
The mean σ² of each kind of near contact in S1. A stiff bond has a small value that rises slowly.

#### Pair distribution

Every pair within 13.5 Å adds a Gaussian of variance σ² at its distance. With ρᵢⱼ(r) the pairs of two elements per Å and per atom, each counted from both of its atoms, ρ the atoms per Å³ and w an element's weight, G(r) = Σ wᵢ·wⱼ·ρᵢⱼ(r)/(⟨w⟩²·r) − 4πr·ρ. Here ρ = 1/30.512. For X-rays w is taken as the atomic number, and for neutrons it is the natural element's scattering length in pymatgen's table. At 300 K, in 1/Å²:

| r (Å) | X-rays | neutrons |
| --- | --- | --- |
| 1.20 | −0.49 | −0.49 |
| 1.30 | −0.54 | −0.54 |
| 1.40 | −0.58 | −0.58 |
| 1.50 | −0.62 | −0.62 |
| 1.60 | −0.66 | −0.66 |
| 1.70 | −0.70 | −0.70 |
| 1.80 | −0.74 | −0.74 |
| 1.90 | −0.78 | −0.78 |
| 2.00 | −0.82 | −0.82 |
| 2.10 | −0.64 | −0.59 |
| 2.20 | 1.85 | 2.47 |
| 2.30 | 0.22 | 0.10 |
| 2.40 | −0.13 | −0.26 |
| 2.50 | −1.02 | −0.99 |
| 2.60 | −1.03 | −0.92 |
| 2.70 | −0.99 | −0.68 |
| 2.80 | −0.90 | −0.29 |
| 2.90 | −0.85 | −0.01 |
| 3.00 | −0.90 | −0.07 |
| 3.10 | −1.00 | −0.38 |
| 3.20 | −1.02 | −0.62 |
| 3.30 | −0.78 | −0.51 |
| 3.40 | −0.17 | 0.05 |
| 3.50 | 0.93 | 1.20 |
| 3.60 | 1.78 | 2.08 |
| 3.70 | 1.52 | 1.52 |
| 3.80 | 1.69 | 1.16 |
| 3.90 | 2.12 | 1.17 |
| 4.00 | 1.83 | 0.83 |
| 4.10 | 1.17 | 0.33 |
| 4.20 | 0.66 | −0.04 |
| 4.30 | 0.22 | −0.35 |
| 4.40 | −0.31 | −0.72 |
| 4.50 | −0.83 | −1.08 |
| 4.60 | −1.20 | −1.35 |
| 4.70 | −1.43 | −1.49 |
| 4.80 | −1.56 | −1.51 |
| 4.90 | −1.58 | −1.37 |
| 5.00 | −1.46 | −1.09 |
| 5.10 | −1.13 | −0.79 |
| 5.20 | −0.48 | −0.38 |
| 5.30 | 0.43 | 0.22 |
| 5.40 | 1.14 | 0.76 |
| 5.50 | 1.25 | 0.91 |
| 5.60 | 0.82 | 0.65 |
| 5.70 | 0.33 | 0.30 |
| 5.80 | 0.20 | 0.20 |
| 5.90 | 0.41 | 0.37 |
| 6.00 | 0.68 | 0.61 |
| 6.10 | 0.70 | 0.67 |
| 6.20 | 0.39 | 0.54 |
| 6.30 | −0.02 | 0.37 |
| 6.40 | −0.38 | 0.18 |
| 6.50 | −0.68 | −0.07 |
| 6.60 | −0.86 | −0.29 |
| 6.70 | −0.82 | −0.33 |
| 6.80 | −0.54 | −0.14 |
| 6.90 | −0.14 | 0.13 |
| 7.00 | 0.10 | 0.25 |
| 7.10 | 0.07 | 0.13 |
| 7.20 | −0.13 | −0.15 |
| 7.30 | −0.34 | −0.43 |
| 7.40 | −0.45 | −0.57 |
| 7.50 | −0.25 | −0.43 |
| 7.60 | 0.25 | −0.04 |
| 7.70 | 0.63 | 0.29 |
| 7.80 | 0.61 | 0.30 |
| 7.90 | 0.19 | 0.02 |
| 8.00 | −0.46 | −0.43 |

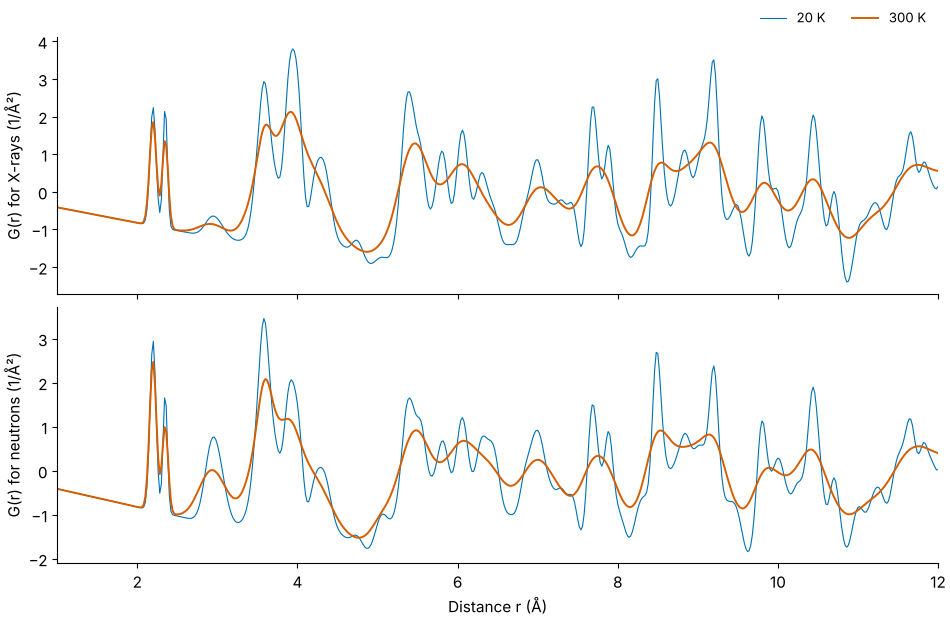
The reduced pair distribution function of S1 at 20 and 300 K, weighted for X-rays and for neutrons. The peaks' widths come from harmonic vibration alone, with no instrument's blur.

#### Kinetic energies and isotopes

An atom's kinetic energy K is half of its share of every mode's energy, and its mean force constant is its mass times its mean square angular frequency. K exceeds the classical 3kT/2 by an amount that, when hot, goes as the force constant over the mass, so among one element's sites the stiffest draws the heavy isotopes most. Modes too soft to count elsewhere are given their classical energy here. For a nominal isotope one unit heavier than the element's mean mass m, whether or not it has one, ln β = (K/kT − 3/2)/(m + 1), to first order in the mass. For the first site below at 300 K that is (40.419/25.852 − 1.5)/(19.00 + 1) = 3.17×10⁻³. Between two phases at equilibrium the difference of their 1000 ln β is the vibrational part of the fractionation, per thousand. In the heaviest elements the nucleus's size matters more.

| Element | Atoms | Nearest neighbour (Å) | K at 20 K (meV) | K at 300 K | K at 600 K | Force constant (N/m) | 1000 ln β at 300 K | At 600 K |
| --- | --- | --- | --- | --- | --- | --- | --- | --- |
| F | 4 | 2.897 | 13.363 | 40.419 | 78.383 | 25 | 3.17 | 0.80 |
| S | 4 | 2.201 | 20.588 | 43.644 | 80.094 | 131 | 5.69 | 1.48 |
| S | 4 | 2.193 | 22.190 | 44.141 | 80.355 | 144 | 6.27 | 1.64 |
| S | 4 | 2.195 | 21.139 | 43.849 | 80.203 | 137 | 5.93 | 1.55 |
| Cs | 2 | 3.005 | 5.882 | 39.093 | 77.714 | 33 | 0.09 | 0.02 |
| Cs | 2 | 3.053 | 5.872 | 39.087 | 77.711 | 33 | 0.09 | 0.02 |
| Cs | 2 | 2.979 | 6.341 | 39.149 | 77.742 | 39 | 0.11 | 0.03 |
| Cs | 2 | 2.897 | 5.769 | 39.086 | 77.710 | 33 | 0.09 | 0.02 |
| Cs | 2 | 3.455 | 5.677 | 39.068 | 77.702 | 31 | 0.08 | 0.02 |
| Cs | 2 | 2.918 | 6.520 | 39.174 | 77.754 | 42 | 0.11 | 0.03 |
| Re | 4 | 2.193 | 16.080 | 42.160 | 79.310 | 525 | 0.70 | 0.18 |

### Limits

As a test, six supercells were drawn from the harmonic phonons' own distribution of displacements, with zero-point motion. This is the rms force that the harmonic constants miss in them, as a share of the whole, at the first of 100, 300 and 600 K where it passes 40%. The test's supercell is smaller than the phonons', and has harmonic constants of its own. A large share need not shift an element's mean frequency much.

| T (K) | All atoms of S1 | F | S | Cs | Re |
| --- | --- | --- | --- | --- | --- |
| 300 | 24% | 57% | 22% | 42% | 16% |

The motion is harmonic, so the peaks are symmetric. These values have no error bar of their own. For F in S1 57% of the rms force isn't harmonic at 300 K, so that element's motion is rough from there. No separate long-range electric term is added to the phonons, so the splitting of longitudinal from transverse optical modes is missing at Γ and rough near it. A shell ends at the widest gap in its distances that begins within 1.35 times the shortest. For loose contacts a small change of structure can move that end far, so their counts and means can't be compared between polymorphs. The S–F contacts stop at 3.723 Å, and the next is at 4.435 Å.

## Optical properties of Cs3ReS3F in polymorph S1

It is one ordered structure, in space group Cmc21.

#### Set-up

The cell has 32 atoms, and these vectors in Å, which fix the axes x, y and z and all fractional coordinates: a₁ = (-7.9396, 0.0000, 0.0023); a₂ = (3.9680, 0.0000, -8.3598); a₃ = (0.0000, -14.9584, 0.0000). The ground state is that of r²SCAN+rVV10 in VASP, at 600 eV on a 3×2×1 mesh, with 268 valence electrons.

```
       N       E                     dE             d eps       ncg     rms          rms(c)
DAV:   1    -0.684173556019E+03   -0.68417E+03   -0.87422E+00  1408   0.106E+01    0.344E+01
DAV:   2    -0.684020240269E+03    0.15332E+00   -0.59606E-01  1960   0.427E+00    0.299E+01
DAV:   3    -0.684214657130E+03   -0.19442E+00   -0.95845E-01  1720   0.362E+00    0.103E+01
DAV:   4    -0.684139208142E+03    0.75449E-01   -0.99186E-01  1816   0.399E+00    0.419E+00
DAV:   5    -0.684006563255E+03    0.13264E+00   -0.28643E-01  1560   0.216E+00    0.287E+00
DAV:   6    -0.684001026568E+03    0.55367E-02   -0.55678E-02  1784   0.107E+00    0.867E-01
DAV:   7    -0.683998661523E+03    0.23650E-02   -0.14529E-02  1776   0.549E-01    0.522E-01
DAV:   8    -0.683999030102E+03   -0.36858E-03   -0.26475E-03  1848   0.164E-01    0.280E-01
DAV:   9    -0.683998847496E+03    0.18261E-03   -0.61021E-04  1816   0.107E-01    0.311E-01
DAV:  10    -0.683998839367E+03    0.81296E-05   -0.24293E-04  1696   0.572E-02    0.925E-02
DAV:  11    -0.683998834235E+03    0.51311E-05   -0.54613E-05  1352   0.290E-02
   1 F= -.68399883E+03 E0= -.68399883E+03  d E =-.457598E-46
```

Its density was then held while many empty bands were found on other meshes. ε₂ is the sum of the squared dipoles of all the vertical transitions at each energy, integrated by tetrahedra, and ε₁ follows from it by the Kramers–Kronig relation. This treats electrons and holes as independent, so it has no excitons, no local fields and no transitions that need a phonon. These are the optical run's main settings.

```
ENCUT = 600
NBANDS = 412
ISMEAR = -5
SIGMA = 0.03
METAGGA = R2SCAN
LUSE_VDW = True
BPARAM = 11.95
CPARAM = 0.0093
ICHARG = 11
LOPTICS = True
OMEGAMAX = 120
NEDOS = 12001
CSHIFT = 1e-06
```

#### Convergence

On the 3×3×1 mesh VASP's real part begins with the static tensor:

```
  frequency dependent      REAL DIELECTRIC FUNCTION (independent particle, no local field effects) density-density
     E(ev)        X           Y           Z          XY          YZ          ZX
    0.000000    5.317538    5.298412    5.432216    0.000000    0.000000    0.000236
```

On the 4×4×2 mesh VASP's real part begins with the static tensor:

```
  frequency dependent      REAL DIELECTRIC FUNCTION (independent particle, no local field effects) density-density
     E(ev)        X           Y           Z          XY          YZ          ZX
    0.000000    5.231594    4.957800    4.929468    0.000000    0.000000   -0.000168
```

| Mesh | Distinct points | Bands | Complete to (eV) | Least direct gap (eV) | ε₁(0) along x | Along y | Along z | Mean |
| --- | --- | --- | --- | --- | --- | --- | --- | --- |
| 3×3×1 | 5 | 416 | 19.17 | 1.597 | 5.318 | 5.298 | 5.432 | 5.349 |
| 4×4×2 | 20 | 416 | 19.06 | 1.584 | 5.232 | 4.958 | 4.929 | 5.040 |

A run is complete up to its top band's lowest level, measured from the valence top. VASP rounds the number of bands up to suit its processors, so two meshes can have unlike numbers. The finer mesh is the one used from here on. As a check, the static limit was also summed directly from the dipoles at the mesh's points, as ε = 1 + (8π e²/V) Σ w r²/ΔE, where r² is the squared dipole as a mean over x, y and z, with e² = 14.400 eV Å, V = 992.71 Å³ and w each point's weight with its spins. That gives 5.041, against 5.040 from VASP. Up to 17 eV, where both runs are complete, this sum is 4.904 on the coarser mesh and 4.898 on the finer. The table shows how this sum and the oscillator strengths build up with the transitions' energy.

| Up to (eV) | ε₁(0) so far | Electrons' worth of strength |
| --- | --- | --- |
| 2 | 1.148 | 0.37 |
| 3 | 1.606 | 2.32 |
| 4 | 2.451 | 9.22 |
| 5 | 2.847 | 14.62 |
| 6 | 3.085 | 19.95 |
| 7 | 3.402 | 29.44 |
| 8 | 3.707 | 41.58 |
| 9 | 3.924 | 52.81 |
| 10 | 4.100 | 64.24 |
| 12 | 4.310 | 82.41 |
| 14 | 4.576 | 114.96 |
| 16 | 4.822 | 154.40 |
| 18 | 4.940 | 178.34 |
| 20 | 4.986 | 190.24 |
| 22 | 5.011 | 198.26 |
| 24 | 5.024 | 202.85 |
| 26 | 5.030 | 205.57 |
| 28 | 5.033 | 207.25 |
| 30 | 5.033 | 207.38 |
| all | 5.041 | 220.75 |

A complete set of bands would give about the cell's 268 electrons, so 47 are missing, all in transitions above 19.06 eV. One electron's strength at the energy ΔE adds (4π e² ħ²/mV)/ΔE² = 1.39 eV²/ΔE² to the static permittivity. So the permittivity here is too low, by at most 47 × 1.39/19.06² = 0.18, and by less as far as those transitions lie higher.

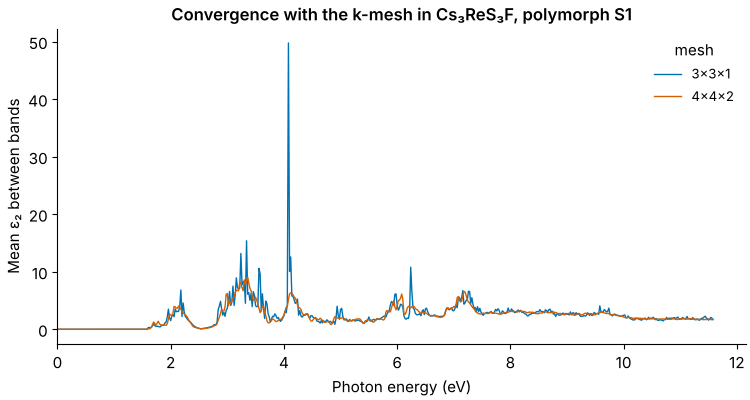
The mean ε₂ of transitions between bands on each k-mesh, as calculated, with no shift and no further smoothing.

#### The gap

The band edges were sought on the finer mesh and in a further run at the held density, at Γ and at the band edges' own points. These are VASP's levels in eV round the gap, where the edges and the least direct gap lie.

```
 k-point     2 :       0.5000    0.0000    0.0000
  band No.  band energies     occupation
    133       2.8130      2.00000
    134       2.8198      2.00000
    135       4.5178      0.00000
    136       4.5241      0.00000
 k-point     3 :       0.0000    0.3333    0.0000
  band No.  band energies     occupation
    133       2.6129      2.00000
    134       2.6846      2.00000
    135       4.2819      0.00000
    136       4.3963      0.00000
 k-point     1 :       0.2500    0.5000    0.0000
  band No.  band energies     occupation
    133       2.7117      2.00000
    134       2.7618      2.00000
    135       4.3460      0.00000
    136       4.4337      0.00000
```

So r²SCAN+rVV10 has the valence top at (0.5, 0, 0) and the conduction bottom at (0, 0.333, 0), and its gap is 4.2819 − 2.8198 = 1.462 eV. The least direct gap is 1.584 eV, at (0.25, 0.5, 0).

A semilocal functional tends to make gaps too narrow, so the levels were calculated again in the hybrid HSE06. A gap needs fewer k-points than a spectrum does. It was run at 500 eV on a 3×2×1 mesh, with the band edges' own points added at no weight where the mesh lacks them. r²SCAN was run first with the same settings and no rVV10, to give the starting orbitals and a gap to compare with.

```
 k-point     5 :       0.5000    0.0000    0.0000
  band No.  band energies     occupation
    129       2.5148      2.00000
    130       2.5214      2.00000
    131       4.2175      0.00000
    132       4.2261      0.00000
 k-point     6 :       0.0000    0.3333    0.0000
  band No.  band energies     occupation
    129       2.3161      2.00000
    130       2.3871      2.00000
    131       3.9927      0.00000
    132       4.1017      0.00000
 k-point     3 :       0.0000    0.5000    0.0000
  band No.  band energies     occupation
    129       2.2950      2.00000
    130       2.4023      2.00000
    131       3.9996      0.00000
    132       4.0240      0.00000
```

Its gap is 3.9927 − 2.5214 = 1.471 eV, and its least direct gap among these few points 1.597 eV. The hybrid then took these settings and cycles.

```
ENCUT = 500
NBANDS = 152
GGA = PE
LHFCALC = True
HFSCREEN = 0.20787
PRECFOCK = Fast
```

```
       N       E                     dE             d eps       ncg     rms          rms(c)
DAV:   1    -0.208433184360E+03   -0.20843E+03   -0.48465E+00  2920   0.105E+01    0.304E+01
DAV:   2    -0.208440756316E+03   -0.75720E-02   -0.55055E-01  3440   0.543E+00    0.354E+01
DAV:   3    -0.208438852919E+03    0.19034E-02   -0.85529E-02  3056   0.226E+00    0.297E+01
DAV:   4    -0.208436466817E+03    0.23861E-02   -0.15977E-02  2912   0.734E-01    0.226E+01
DAV:   5    -0.208433236672E+03    0.32301E-02   -0.37424E-03  2000   0.359E-01    0.172E+01
DAV:   6    -0.208432481865E+03    0.75481E-03   -0.21792E-03  1408   0.430E-01    0.130E+01
DAV:   7    -0.208432209395E+03    0.27247E-03   -0.17520E-03  1296   0.495E-01
   1 F= -.20843221E+03 E0= -.20843221E+03  d E =-.187561E-20
```

These are its levels at every point that was run.

```
 k-point     1 :       0.0000    0.0000    0.0000
  band No.  band energies     occupation
    129       1.9416      2.00000
    130       1.9822      2.00000
    131       4.2565      0.00000
    132       4.4262      0.00000
 k-point     2 :       0.3333    0.0000    0.0000
  band No.  band energies     occupation
    129       2.0927      2.00000
    130       2.1185      2.00000
    131       4.3536      0.00000
    132       4.4704      0.00000
 k-point     3 :       0.0000    0.5000    0.0000
  band No.  band energies     occupation
    129       1.9083      2.00000
    130       2.0200      2.00000
    131       4.2183      0.00000
    132       4.2361      0.00000
 k-point     4 :       0.3333    0.5000    0.0000
  band No.  band energies     occupation
    129       2.0842      2.00000
    130       2.1183      2.00000
    131       4.3189      0.00000
    132       4.4215      0.00000
 k-point     5 :       0.5000    0.0000    0.0000
  band No.  band energies     occupation
    129       2.1408      2.00000
    130       2.1472      2.00000
    131       4.4328      0.00000
    132       4.4442      0.00000
 k-point     6 :       0.0000    0.3333    0.0000
  band No.  band energies     occupation
    129       1.9302      2.00000
    130       2.0039      2.00000
    131       4.2078      0.00000
    132       4.3206      0.00000
```

The valence top lies at (0.5, 0, 0) and the conduction bottom at (0, 0.333, 0), so the gap is 4.2078 − 2.1472 = 2.061 eV. Among these points the least direct gap is 2.198 eV, at (0, 0.5, 0). At the same settings the hybrid thus changes the gap by +0.589 eV. Those settings, with no rVV10, a lower cutoff and fewer points, take the gap from r²SCAN+rVV10's 1.462 to 1.471 eV, which no error bar here covers. Against the gap of the spectrum's own bands, HSE06's lies 2.0606 − 1.4621 = 0.5985 eV higher. Moving all their empty levels up by that puts their least direct gap at 1.584 + 0.598 = 2.18 eV.

For an error bar both were run again on a 2×2×1 mesh. First r²SCAN, then HSE06:

```
 k-point     2 :       0.5000    0.0000    0.0000
  band No.  band energies     occupation
    129       2.5155      2.00000
    130       2.5221      2.00000
    131       4.2179      0.00000
    132       4.2265      0.00000
 k-point     5 :       0.0000    0.3333    0.0000
  band No.  band energies     occupation
    129       2.3168      2.00000
    130       2.3878      2.00000
    131       3.9930      0.00000
    132       4.1021      0.00000
```

```
 k-point     4 :       0.5000    0.5000    0.0000
  band No.  band energies     occupation
    129       2.1405      2.00000
    130       2.1470      2.00000
    131       4.4333      0.00000
    132       4.4449      0.00000
 k-point     5 :       0.0000    0.3333    0.0000
  band No.  band energies     occupation
    129       1.9314      2.00000
    130       2.0050      2.00000
    131       4.2084      0.00000
    132       4.3212      0.00000
```

Here the gaps are 3.9930 − 2.5221 = 1.471 eV and 4.2084 − 2.1470 = 2.061 eV, so the hybrid's change is +0.590 eV. HSE06's gaps on the two meshes differ by |2.0606 − 2.0614| = 0.0008 eV.

Heavy atoms' orbitals make up part of the band edges, so r²SCAN was also run with spinors and spin–orbit coupling, self-consistently on a 2×2×1 mesh with the band edges' own points added. Without the coupling it gave edges that are already printed above. These are the edges with it, where each level holds one electron.

```
 k-point     2 :       0.5000    0.0000    0.0000
  band No.  band energies     occupation
    257       2.5661      1.00000
    258       2.5661      1.00000
    259       2.5735      1.00000
    260       2.5735      1.00000
    261       4.0833      0.00000
    262       4.0833      0.00000
    263       4.1445      0.00000
    264       4.1445      0.00000
 k-point     5 :       0.0000    0.3333    0.0000
  band No.  band energies     occupation
    257       2.3378      1.00000
    258       2.3891      1.00000
    259       2.4072      1.00000
    260       2.4452      1.00000
    261       3.8687      0.00000
    262       3.9538      0.00000
    263       4.0948      0.00000
    264       4.1280      0.00000
```

The gap goes from 3.9930 − 2.5221 = 1.471 eV to 3.8687 − 2.5735 = 1.295 eV, a change of -0.176 eV. Added to HSE06's gap, that gives 1.88 eV. The spectrum below leaves the coupling out.

#### Which transitions are allowed

A transition's oscillator strength along an axis is f = ΔE |r|² / (ħ²/2m), with r the dipole between its two states, read from VASP's file WAVEDER. It is added up over degenerate levels, for one spin. ħ²/2m is 3.810 eV Å². Here and below, physical constants are CODATA's. V1 is the highest filled band and C1 the lowest empty one. Here a transition counts as allowed if f reaches 0.05 along some axis, as forbidden if it stays under 0.001, and as weak in between. These are the lowest at the points of the further run, among those from at most the 11 highest filled bands to at most the 7 lowest empty ones, with r²SCAN+rVV10's own energies.

At (0.25, 0.5, 0):

| ΔE (eV) | From | To | r² along x, y, z (Å²) | f along x | f along y | f along z | Kind |
| --- | --- | --- | --- | --- | --- | --- | --- |
| 1.584 | V1 (Re d 60% and S p 31%) | C1 (Re d 68% and S p 18%) | 0.0027, 0.0296, 0.0008 | 0.0011 | 0.0123 | 0.0003 | weak |
| 1.634 | V2 (Re d 61% and S p 30%) | C1 (Re d 68% and S p 18%) | 0.0200, 0.0102, 0.0048 | 0.0086 | 0.0044 | 0.0021 | weak |
| 1.660 | V3 (Re d 62% and S p 30%) | C1 (Re d 68% and S p 18%) | 0.0078, 0.0289, 0.0001 | 0.0034 | 0.0126 | 0.0001 | weak |
| 1.672 | V1 (Re d 60% and S p 31%) | C2 (Re d 67% and S p 19%) | 0.0016, 0.0101, 0.0717 | 0.0007 | 0.0044 | 0.0315 | weak |
| 1.707 | V4 (Re d 63% and S p 29%) | C1 (Re d 68% and S p 18%) | 0.0267, 0.0069, 0.0000 | 0.0119 | 0.0031 | 0.0000 | weak |
| 1.722 | V2 (Re d 61% and S p 30%) | C2 (Re d 67% and S p 19%) | 0.0228, 0.0107, 0.0038 | 0.0103 | 0.0048 | 0.0017 | weak |
| 1.748 | V3 (Re d 62% and S p 30%) | C2 (Re d 67% and S p 19%) | 0.0077, 0.0019, 0.0008 | 0.0035 | 0.0009 | 0.0003 | weak |
| 1.795 | V4 (Re d 63% and S p 29%) | C2 (Re d 67% and S p 19%) | 0.0139, 0.0365, 0.0012 | 0.0065 | 0.0172 | 0.0006 | weak |
| 1.833 | V1 (Re d 60% and S p 31%) | C3 (Re d 68% and S p 20%) | 0.0013, 0.0037, 0.0005 | 0.0006 | 0.0018 | 0.0002 | weak |
| 1.883 | V2 (Re d 61% and S p 30%) | C3 (Re d 68% and S p 20%) | 0.0064, 0.0245, 0.0016 | 0.0032 | 0.0121 | 0.0008 | weak |
| 1.909 | V3 (Re d 62% and S p 30%) | C3 (Re d 68% and S p 20%) | 0.0006, 0.0108, 0.0068 | 0.0003 | 0.0054 | 0.0034 | weak |
| 1.956 | V4 (Re d 63% and S p 29%) | C3 (Re d 68% and S p 20%) | 0.0005, 0.0030, 0.0058 | 0.0003 | 0.0016 | 0.0029 | weak |

At (0.5, 0, 0):

| ΔE (eV) | From | To | r² along x, y, z (Å²) | f along x | f along y | f along z | Kind |
| --- | --- | --- | --- | --- | --- | --- | --- |
| 1.698 | V1 (Re d 61% and S p 31%) | C1 (Re d 72% and S p 18%) | 0.0198, 0.0000, 0.0089 | 0.0088 | 0.0000 | 0.0040 | weak |
| 1.704 | V1 (Re d 61% and S p 31%) | C2 (Re d 70% and S p 19%) | 0.0000, 0.0154, 0.0000 | 0.0000 | 0.0069 | 0.0000 | weak |
| 1.705 | V2 (Re d 61% and S p 31%) | C1 (Re d 72% and S p 18%) | 0.0000, 0.0044, 0.0000 | 0.0000 | 0.0020 | 0.0000 | weak |
| 1.711 | V2 (Re d 61% and S p 31%) | C2 (Re d 70% and S p 19%) | 0.3547, 0.0000, 0.0001 | 0.1593 | 0.0000 | 0.0001 | allowed |
| 1.779 | V3+4 (Re d 61% and S p 30%) | C1 (Re d 72% and S p 18%) | 0.3921, 0.0148, 0.0018 | 0.1830 | 0.0069 | 0.0009 | allowed |
| 1.784 | V1 (Re d 61% and S p 31%) | C3 (Re d 71% and S p 20%) | 0.0000, 0.0003, 0.0000 | 0.0000 | 0.0001 | 0.0000 | forbidden |
| 1.785 | V3+4 (Re d 61% and S p 30%) | C2 (Re d 70% and S p 19%) | 0.0579, 0.0004, 0.0010 | 0.0271 | 0.0002 | 0.0005 | weak |
| 1.791 | V2 (Re d 61% and S p 31%) | C3 (Re d 71% and S p 20%) | 0.0013, 0.0000, 0.0071 | 0.0006 | 0.0000 | 0.0033 | weak |
| 1.795 | V1 (Re d 61% and S p 31%) | C4 (Re d 68% and S p 21%) | 0.1168, 0.0000, 0.0001 | 0.0550 | 0.0000 | 0.0000 | allowed |
| 1.802 | V2 (Re d 61% and S p 31%) | C4 (Re d 68% and S p 21%) | 0.0000, 0.0002, 0.0000 | 0.0000 | 0.0001 | 0.0000 | forbidden |
| 1.864 | V3+4 (Re d 61% and S p 30%) | C3 (Re d 71% and S p 20%) | 0.3681, 0.0121, 0.0025 | 0.1801 | 0.0059 | 0.0013 | allowed |
| 1.876 | V3+4 (Re d 61% and S p 30%) | C4 (Re d 68% and S p 21%) | 0.0000, 0.0014, 0.0018 | 0.0000 | 0.0007 | 0.0009 | forbidden |

At (0, 0.333, 0):

| ΔE (eV) | From | To | r² along x, y, z (Å²) | f along x | f along y | f along z | Kind |
| --- | --- | --- | --- | --- | --- | --- | --- |
| 1.597 | V1 (Re d 60% and S p 29%) | C1 (Re d 67% and S p 17%) | 0.0000, 0.0517, 0.0010 | 0.0000 | 0.0217 | 0.0004 | weak |
| 1.669 | V2 (Re d 63% and S p 28%) | C1 (Re d 67% and S p 17%) | 0.0000, 0.0099, 0.0086 | 0.0000 | 0.0043 | 0.0038 | weak |
| 1.712 | V1 (Re d 60% and S p 29%) | C2 (Re d 66% and S p 19%) | 0.0000, 0.0203, 0.0770 | 0.0000 | 0.0091 | 0.0346 | weak |
| 1.715 | V3 (Re d 64% and S p 27%) | C1 (Re d 67% and S p 17%) | 0.0000, 0.0380, 0.0018 | 0.0000 | 0.0171 | 0.0008 | weak |
| 1.760 | V4 (Re d 64% and S p 26%) | C1 (Re d 67% and S p 17%) | 0.0000, 0.0049, 0.0004 | 0.0000 | 0.0022 | 0.0002 | weak |
| 1.783 | V2 (Re d 63% and S p 28%) | C2 (Re d 66% and S p 19%) | 0.0000, 0.0064, 0.0001 | 0.0000 | 0.0030 | 0.0001 | weak |
| 1.829 | V3 (Re d 64% and S p 27%) | C2 (Re d 66% and S p 19%) | 0.0000, 0.0003, 0.0038 | 0.0000 | 0.0001 | 0.0018 | weak |
| 1.863 | V1 (Re d 60% and S p 29%) | C3 (Re d 67% and S p 18%) | 0.0000, 0.0000, 0.0007 | 0.0000 | 0.0000 | 0.0003 | forbidden |
| 1.875 | V4 (Re d 64% and S p 26%) | C2 (Re d 66% and S p 19%) | 0.0000, 0.0575, 0.0056 | 0.0000 | 0.0283 | 0.0027 | weak |
| 1.934 | V2 (Re d 63% and S p 28%) | C3 (Re d 67% and S p 18%) | 0.0000, 0.0655, 0.0011 | 0.0000 | 0.0333 | 0.0006 | weak |
| 1.980 | V3 (Re d 64% and S p 27%) | C3 (Re d 67% and S p 18%) | 0.0000, 0.0077, 0.0031 | 0.0000 | 0.0040 | 0.0016 | weak |
| 2.026 | V4 (Re d 64% and S p 26%) | C3 (Re d 67% and S p 18%) | 0.0000, 0.0126, 0.0138 | 0.0000 | 0.0067 | 0.0073 | weak |

At Γ:

| ΔE (eV) | From | To | r² along x, y, z (Å²) | f along x | f along y | f along z | Kind |
| --- | --- | --- | --- | --- | --- | --- | --- |
| 1.668 | V1 (Re d 63% and S p 28%) | C1 (Re d 70% and S p 16%) | 0.0000, 0.0305, 0.0000 | 0.0000 | 0.0133 | 0.0000 | weak |
| 1.708 | V2 (Re d 64% and S p 27%) | C1 (Re d 70% and S p 16%) | 0.0000, 0.0000, 0.0520 | 0.0000 | 0.0000 | 0.0233 | weak |
| 1.762 | V3 (Re d 62% and S p 28%) | C1 (Re d 70% and S p 16%) | 0.0000, 0.0346, 0.0000 | 0.0000 | 0.0160 | 0.0000 | weak |
| 1.843 | V1 (Re d 63% and S p 28%) | C2 (Re d 62% and S p 24%) | 0.0000, 0.0000, 0.0234 | 0.0000 | 0.0000 | 0.0113 | weak |
| 1.882 | V4 (Re d 66% and S p 24%) | C1 (Re d 70% and S p 16%) | 0.0000, 0.0000, 0.0076 | 0.0000 | 0.0000 | 0.0037 | weak |
| 1.883 | V2 (Re d 64% and S p 27%) | C2 (Re d 62% and S p 24%) | 0.0000, 0.0169, 0.0000 | 0.0000 | 0.0084 | 0.0000 | weak |
| 1.937 | V3 (Re d 62% and S p 28%) | C2 (Re d 62% and S p 24%) | 0.0000, 0.0000, 0.0181 | 0.0000 | 0.0000 | 0.0092 | weak |
| 2.057 | V4 (Re d 66% and S p 24%) | C2 (Re d 62% and S p 24%) | 0.0000, 0.0149, 0.0000 | 0.0000 | 0.0080 | 0.0000 | weak |
| 2.090 | V1 (Re d 63% and S p 28%) | C3 (Re d 66% and S p 24%) | 0.0000, 0.0169, 0.0000 | 0.0000 | 0.0092 | 0.0000 | weak |
| 2.130 | V2 (Re d 64% and S p 27%) | C3 (Re d 66% and S p 24%) | 0.0000, 0.0000, 0.0147 | 0.0000 | 0.0000 | 0.0082 | weak |
| 2.176 | V1 (Re d 63% and S p 28%) | C4 (Re d 77% and S p 19%) | 0.1347, 0.0000, 0.0000 | 0.0769 | 0.0000 | 0.0000 | allowed |
| 2.185 | V3 (Re d 62% and S p 28%) | C3 (Re d 66% and S p 24%) | 0.0000, 0.0594, 0.0000 | 0.0000 | 0.0340 | 0.0000 | weak |

The lowest transition, at (0.25, 0.5, 0), goes from Re d 60% and S p 31% to Re d 68% and S p 18%. It is weak, with f = 0.012 along y. The lowest allowed one at the points listed lies 0.127 eV higher, at (0.5, 0, 0).

#### The spectrum

These are rows of VASP's imaginary part, every 0.1 eV and then every 0.5, on the 4×4×2 mesh, from just under the gap, before any shift.

```
  frequency dependent IMAGINARY DIELECTRIC FUNCTION (independent particle, no local field effects) density-density
     E(ev)      X         Y         Z        XY        YZ        ZX
    1.300000    0.000000    0.000000    0.000000    0.000000    0.000000    0.000000
    1.400000    0.000000    0.000000    0.000000    0.000000    0.000000    0.000000
    1.500000    0.000000    0.000000    0.000000    0.000000    0.000000    0.000000
    1.600000    0.031495    0.073793    0.020797    0.000000    0.000000   -0.003423
    1.700000    2.919606    0.384365    0.643209    0.000000    0.000000   -0.003465
    1.800000    2.308244    0.378707    0.203702    0.000000    0.000000    0.002116
    1.900000    1.801323    0.246057    0.098103    0.000000    0.000000   -0.002797
    2.000000    6.809955    0.392311    0.213210    0.000000    0.000000   -0.001993
    2.100000   10.231965    0.527828    0.212597    0.000000    0.000000   -0.004519
    2.200000    8.924171    0.345955    0.136097    0.000000    0.000000   -0.001455
    2.300000    5.832354    0.153966    0.058372    0.000000    0.000000   -0.001517
    2.400000    1.325255    0.028089    0.009729    0.000000    0.000000    0.000350
    2.500000    0.436250    0.009236    0.011241    0.000000    0.000000   -0.000002
    2.600000    0.292224    0.049091    0.057679    0.000000    0.000000    0.000011
    2.700000    0.520909    0.172943    0.224478    0.000000    0.000000   -0.001165
    2.800000    0.487060    0.885584    0.850040    0.000000    0.000000    0.000125
    2.900000    0.548237    5.493874    4.462912    0.000000    0.000000    0.002853
    3.000000    1.156390   10.534364    6.798900    0.000000    0.000000    0.054969
    3.100000    0.579852    8.333983    7.280611    0.000000    0.000000   -0.000983
    3.200000    0.490795    9.445552    9.477469    0.000000    0.000000   -0.018953
    3.300000    6.685461    8.541115   10.828602    0.000000    0.000000   -0.033419
    3.400000   10.208259    6.009481    4.695482    0.000000    0.000000    0.009577
    3.500000    8.998733    4.569714    3.270851    0.000000    0.000000    0.001529
    3.600000    3.566145    2.055128    4.174587    0.000000    0.000000   -0.001491
    3.700000    0.671812    1.810607    2.008042    0.000000    0.000000    0.003242
    3.800000    0.125391    2.821346    2.500377    0.000000    0.000000    0.000548
    3.900000    0.104671    2.233437    2.303289    0.000000    0.000000    0.005629
    4.000000    0.105614    3.456505    3.756541    0.000000    0.000000   -0.006385
    4.100000    0.158818    8.422763    9.707622    0.000000    0.000000    0.007603
    4.200000    0.196622    8.223193    7.858207    0.000000    0.000000    0.002695
    4.300000    0.268028    4.798974    5.404519    0.000000    0.000000    0.001773
    4.400000    0.363145    4.487706    3.141099    0.000000    0.000000   -0.015630
    4.500000    0.279161    1.923114    1.931924    0.000000    0.000000    0.002003
    4.600000    0.368272    2.085235    2.480806    0.000000    0.000000    0.000486
    4.700000    0.513900    1.642459    1.982443    0.000000    0.000000   -0.001777
    4.800000    0.248340    1.618480    1.603685    0.000000    0.000000   -0.001924
    4.900000    3.224504    1.198156    2.430090    0.000000    0.000000    0.001081
    5.000000    3.122791    1.187343    1.341604    0.000000    0.000000    0.003036
    5.100000    2.640961    1.049856    1.107878    0.000000    0.000000    0.001743
    5.200000    3.082786    0.887261    0.611515    0.000000    0.000000   -0.001582
    5.300000    3.958372    0.718526    0.654007    0.000000    0.000000    0.001775
    5.400000    1.607819    0.882690    0.594355    0.000000    0.000000   -0.000126
    5.500000    2.559670    1.439229    1.066553    0.000000    0.000000   -0.000271
    5.600000    1.287522    1.527261    1.296013    0.000000    0.000000    0.009109
    5.700000    1.554821    1.913996    1.616299    0.000000    0.000000    0.012541
    5.800000    1.454965    4.370660    4.002776    0.000000    0.000000   -0.006610
    5.900000    1.456934    4.301416    5.765920    0.000000    0.000000    0.010511
    6.000000    2.209923    4.863882    4.907456    0.000000    0.000000   -0.004677
    6.100000    2.544326    5.731036    6.989907    0.000000    0.000000   -0.004080
    6.200000    3.773801    3.764189    4.577803    0.000000    0.000000    0.007953
    6.300000    3.255881    3.700486    4.840498    0.000000    0.000000    0.007865
    6.400000    2.618318    2.917425    3.455480    0.000000    0.000000   -0.007154
    6.500000    2.646908    3.650097    2.293790    0.000000    0.000000    0.004455
    6.600000    3.007971    2.164174    2.031561    0.000000    0.000000    0.000635
    6.700000    2.679277    1.919646    1.941809    0.000000    0.000000   -0.003503
    6.800000    2.431843    1.999870    1.970797    0.000000    0.000000    0.003464
    6.900000    3.149583    3.844507    3.771975    0.000000    0.000000    0.009093
    7.000000    3.356587    4.465127    4.215312    0.000000    0.000000   -0.006398
    7.100000    3.337453    3.712279    8.226833    0.000000    0.000000   -0.004862
    7.200000    3.970904    9.556873    5.685988    0.000000    0.000000   -0.008257
    7.300000    5.243577    4.083057    3.464246    0.000000    0.000000   -0.003837
    7.400000    4.082707    2.651555    2.056591    0.000000    0.000000   -0.000717
    7.500000    3.665403    2.301291    2.215800    0.000000    0.000000    0.005658
    7.600000    3.356915    2.348800    2.396805    0.000000    0.000000    0.007569
    7.700000    3.594467    2.349722    2.545324    0.000000    0.000000   -0.003458
    7.800000    2.884073    2.340175    2.634207    0.000000    0.000000    0.000288
    7.900000    3.188318    2.627216    2.683506    0.000000    0.000000   -0.003609
    8.000000    3.580406    2.633874    2.894246    0.000000    0.000000   -0.001635
    8.100000    3.016930    2.843704    2.906036    0.000000    0.000000    0.000795
    8.200000    2.577656    3.191385    3.463254    0.000000    0.000000    0.009898
    8.300000    2.382339    3.043548    3.225994    0.000000    0.000000   -0.009636
    8.400000    3.117747    2.953934    2.775245    0.000000    0.000000    0.006498
    8.500000    2.505819    2.854690    2.806388    0.000000    0.000000    0.000739
    8.600000    2.881972    3.418924    3.023109    0.000000    0.000000    0.001978
    8.700000    2.614140    2.984916    3.216051    0.000000    0.000000   -0.011701
    8.800000    2.664012    2.907617    3.197093    0.000000    0.000000    0.012984
    8.900000    2.447769    2.830055    2.748708    0.000000    0.000000    0.005214
    9.000000    2.421199    2.950898    2.734580    0.000000    0.000000    0.003270
    9.100000    2.204968    2.645794    2.790431    0.000000    0.000000   -0.002437
    9.200000    2.581505    2.704382    2.997481    0.000000    0.000000   -0.001157
    9.300000    2.281387    2.612492    3.078118    0.000000    0.000000   -0.001606
    9.400000    2.524941    2.727192    2.892377    0.000000    0.000000   -0.000853
    9.500000    2.246737    2.655616    2.689361    0.000000    0.000000   -0.007974
    9.600000    2.964962    3.091269    2.979563    0.000000    0.000000    0.001774
    9.700000    2.461214    2.794352    2.912050    0.000000    0.000000   -0.001832
    9.800000    2.448988    2.452938    2.546621    0.000000    0.000000    0.003850
    9.900000    2.323093    2.310916    2.510454    0.000000    0.000000   -0.004629
   10.000000    2.182786    2.096368    2.026163    0.000000    0.000000    0.006200
   10.100000    2.161963    1.877743    2.054271    0.000000    0.000000   -0.006532
   10.200000    1.786349    1.865178    2.074322    0.000000    0.000000    0.003489
   10.300000    1.888476    1.911950    2.087500    0.000000    0.000000   -0.002774
   10.400000    1.859184    1.579227    1.734226    0.000000    0.000000   -0.002158
   10.500000    2.099915    1.813091    1.836026    0.000000    0.000000   -0.000607
   10.600000    1.764346    1.626564    1.807856    0.000000    0.000000   -0.001278
   10.700000    1.844038    1.523077    1.922454    0.000000    0.000000   -0.002117
   10.800000    1.704254    1.828376    1.822813    0.000000    0.000000   -0.003588
   10.900000    1.758026    1.750919    1.912308    0.000000    0.000000   -0.001456
   11.000000    1.730518    1.664930    1.879480    0.000000    0.000000    0.004394
   11.100000    1.808475    1.615362    1.800257    0.000000    0.000000   -0.000106
   11.200000    1.999418    1.588211    1.681198    0.000000    0.000000    0.003145
   11.300000    1.820220    1.554483    1.712296    0.000000    0.000000   -0.001255
   11.400000    2.000089    1.442305    1.673437    0.000000    0.000000   -0.004072
   11.500000    2.222490    1.489685    1.634473    0.000000    0.000000   -0.004367
   12.000000    2.347691    1.962862    1.927323    0.000000    0.000000    0.005479
   12.500000    4.357760    2.188414    1.857939    0.000000    0.000000   -0.005000
   13.000000    3.796184    2.497407    2.536691    0.000000    0.000000    0.003762
   13.500000    2.802096    2.948694    3.072787    0.000000    0.000000   -0.002430
   14.000000    2.556719    3.488428    3.061552    0.000000    0.000000   -0.003831
   14.500000    3.169581    3.198194    3.321863    0.000000    0.000000   -0.002811
   15.000000    2.836544    3.170207    2.800725    0.000000    0.000000    0.004408
   15.500000    2.852706    2.606103    2.776109    0.000000    0.000000   -0.010198
   16.000000    2.542089    2.174609    2.184397    0.000000    0.000000   -0.002416
   16.500000    2.026195    1.771838    1.974068    0.000000    0.000000    0.000296
   17.000000    1.338606    1.291539    1.460850    0.000000    0.000000   -0.000248
   17.500000    1.078003    1.033185    1.013928    0.000000    0.000000    0.002335
   18.000000    1.001611    0.895579    1.044783    0.000000    0.000000    0.001275
   18.500000    0.889079    0.713714    0.891585    0.000000    0.000000   -0.001023
   19.000000    0.689654    0.708798    0.606820    0.000000    0.000000   -0.002787
```

Every transition under 30 eV was moved up by the 0.598 eV that brings the gap to HSE06's, with its dipole kept, and ε₁ was found again. That takes the mean static permittivity from 5.04 to 4.60, with principal values from 4.54 to 4.70.

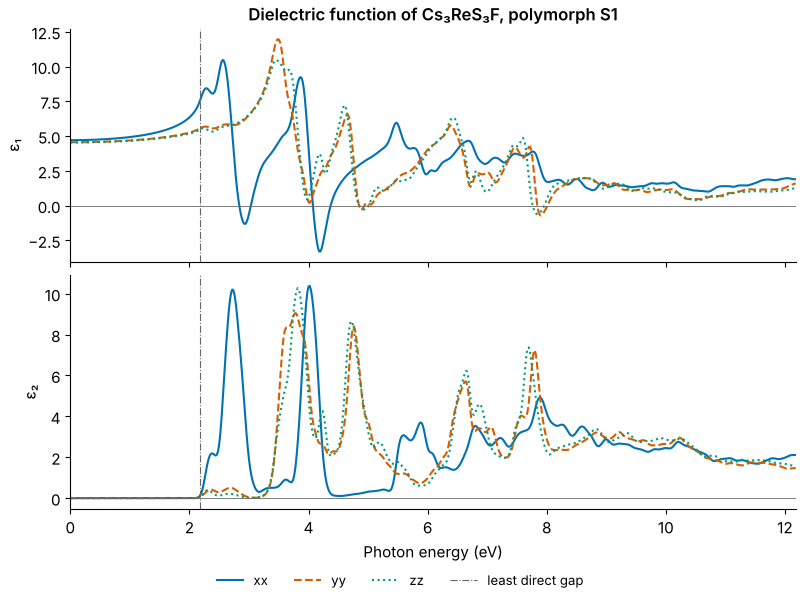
The real (top) and imaginary (bottom) diagonal parts of the dielectric tensor from independent transitions in r²SCAN+rVV10, moved up by 0.60 eV to HSE06's gap, smoothed by 0.05 eV.

The table gives the tensor that results, in the axes above, each value as a mean over 0.02 eV. The complex index is n + ik = √ε, the absorption coefficient is α = 4πk/λ, and the reflectance face on is |(√ε − 1)/(√ε + 1)|². In the table n, k and α are those of the mean of the tensor's diagonal, and R is the mean over its three principal polarisations.

| Energy (eV) | ε₁ xx | ε₁ yy | ε₁ zz | ε₁ xz | ε₂ xx | ε₂ yy | ε₂ zz | ε₂ xz | n | k | α (1/µm) | R (%) |
| --- | --- | --- | --- | --- | --- | --- | --- | --- | --- | --- | --- | --- |
| 0.0 | 4.70 | 4.55 | 4.54 | 0.00 | 0.00 | 0.00 | 0.00 | 0.00 | 2.145 | 0.000 | 0.00 | 13.2 |
| 0.5 | 4.76 | 4.59 | 4.57 | 0.00 | 0.00 | 0.00 | 0.00 | 0.00 | 2.153 | 0.000 | 0.00 | 13.4 |
| 1.0 | 4.93 | 4.68 | 4.66 | 0.00 | 0.00 | 0.00 | 0.00 | 0.00 | 2.181 | 0.000 | 0.00 | 13.8 |
| 1.2 | 5.05 | 4.75 | 4.72 | 0.00 | 0.00 | 0.00 | 0.00 | 0.00 | 2.200 | 0.000 | 0.00 | 14.1 |
| 1.3 | 5.12 | 4.79 | 4.75 | 0.00 | 0.00 | 0.00 | 0.00 | 0.00 | 2.211 | 0.000 | 0.00 | 14.2 |
| 1.4 | 5.21 | 4.83 | 4.79 | 0.00 | 0.00 | 0.00 | 0.00 | 0.00 | 2.223 | 0.000 | 0.00 | 14.4 |
| 1.5 | 5.31 | 4.88 | 4.84 | 0.00 | 0.00 | 0.00 | 0.00 | 0.00 | 2.238 | 0.000 | 0.00 | 14.6 |
| 1.6 | 5.43 | 4.93 | 4.89 | 0.00 | 0.00 | 0.00 | 0.00 | 0.00 | 2.255 | 0.000 | 0.00 | 14.9 |
| 1.7 | 5.58 | 4.99 | 4.95 | 0.00 | 0.00 | 0.00 | 0.00 | 0.00 | 2.275 | 0.000 | 0.00 | 15.1 |
| 1.8 | 5.77 | 5.06 | 5.01 | 0.00 | 0.00 | 0.00 | 0.00 | 0.00 | 2.298 | 0.000 | 0.00 | 15.5 |
| 1.9 | 6.01 | 5.15 | 5.09 | 0.00 | 0.00 | 0.00 | 0.00 | 0.00 | 2.327 | 0.000 | 0.00 | 15.9 |
| 2.0 | 6.32 | 5.25 | 5.18 | 0.00 | 0.00 | 0.00 | 0.00 | 0.00 | 2.363 | 0.000 | 0.00 | 16.4 |
| 2.1 | 6.79 | 5.38 | 5.30 | 0.00 | 0.00 | 0.00 | 0.00 | 0.00 | 2.413 | 0.000 | 0.00 | 17.1 |
| 2.2 | 7.70 | 5.63 | 5.53 | 0.00 | 0.04 | 0.08 | 0.02 | 0.00 | 2.507 | 0.009 | 0.20 | 18.3 |
| 2.3 | 8.47 | 5.65 | 5.37 | -0.01 | 2.75 | 0.38 | 0.62 | 0.00 | 2.561 | 0.244 | 5.69 | 19.3 |
| 2.4 | 7.32 | 5.40 | 5.27 | 0.00 | 2.32 | 0.41 | 0.20 | 0.00 | 2.457 | 0.199 | 4.84 | 18.0 |
| 2.5 | 9.23 | 5.70 | 5.55 | 0.00 | 1.80 | 0.25 | 0.10 | 0.00 | 2.616 | 0.137 | 3.46 | 19.7 |
| 2.6 | 9.57 | 5.82 | 5.69 | 0.00 | 6.79 | 0.39 | 0.21 | 0.00 | 2.690 | 0.458 | 12.07 | 22.1 |
| 2.7 | 5.92 | 5.79 | 5.77 | 0.00 | 10.22 | 0.52 | 0.21 | 0.00 | 2.520 | 0.725 | 19.83 | 23.6 |
| 2.8 | 0.60 | 5.79 | 5.91 | 0.00 | 8.89 | 0.34 | 0.14 | 0.00 | 2.151 | 0.726 | 20.61 | 24.5 |
| 2.9 | -1.71 | 6.05 | 6.17 | 0.00 | 5.69 | 0.15 | 0.06 | 0.00 | 1.939 | 0.506 | 14.88 | 25.6 |
| 3.0 | -0.70 | 6.50 | 6.53 | 0.00 | 1.32 | 0.03 | 0.01 | 0.00 | 2.031 | 0.111 | 3.39 | 23.7 |
| 3.1 | 1.21 | 7.03 | 7.00 | 0.00 | 0.41 | 0.01 | 0.01 | 0.00 | 2.254 | 0.032 | 1.01 | 14.0 |
| 3.2 | 2.73 | 7.75 | 7.61 | 0.00 | 0.30 | 0.05 | 0.06 | 0.00 | 2.456 | 0.028 | 0.89 | 16.8 |
| 3.3 | 3.38 | 8.86 | 8.61 | 0.00 | 0.52 | 0.18 | 0.23 | 0.00 | 2.637 | 0.059 | 1.98 | 19.3 |
| 3.4 | 3.91 | 10.66 | 10.24 | 0.00 | 0.49 | 0.91 | 0.88 | 0.00 | 2.879 | 0.132 | 4.55 | 22.3 |
| 3.5 | 4.55 | 12.27 | 9.81 | 0.00 | 0.54 | 5.43 | 4.31 | 0.00 | 3.032 | 0.565 | 20.04 | 25.4 |
| 3.6 | 4.98 | 7.76 | 8.73 | -0.01 | 1.08 | 10.43 | 6.63 | 0.03 | 2.874 | 1.052 | 38.38 | 27.8 |
| 3.7 | 5.74 | 6.94 | 10.81 | 0.00 | 0.60 | 8.27 | 7.25 | 0.00 | 2.943 | 0.913 | 34.24 | 28.0 |
| 3.8 | 9.32 | 4.53 | 6.85 | 0.00 | 0.76 | 9.66 | 9.99 | -0.01 | 2.880 | 1.181 | 45.49 | 32.6 |
| 3.9 | 10.43 | 2.84 | 1.55 | 0.00 | 6.38 | 8.42 | 10.80 | -0.02 | 2.720 | 1.568 | 61.99 | 35.9 |
| 4.0 | 4.36 | -1.16 | -0.07 | 0.00 | 10.73 | 5.89 | 4.62 | 0.01 | 2.025 | 1.749 | 70.89 | 35.6 |
| 4.1 | -1.29 | 1.58 | 2.69 | 0.00 | 8.97 | 4.35 | 3.26 | 0.00 | 1.817 | 1.520 | 63.18 | 27.9 |
| 4.2 | -4.27 | 3.34 | 5.74 | 0.00 | 3.44 | 2.20 | 4.32 | 0.00 | 1.627 | 1.021 | 43.45 | 32.6 |
| 4.3 | -1.23 | 2.51 | 1.10 | 0.00 | 0.64 | 1.83 | 1.93 | 0.00 | 1.110 | 0.662 | 28.85 | 27.7 |
| 4.4 | 0.52 | 3.87 | 4.15 | 0.00 | 0.12 | 2.73 | 2.47 | 0.00 | 1.761 | 0.504 | 22.47 | 11.5 |
| 4.5 | 1.39 | 4.82 | 5.57 | 0.00 | 0.10 | 2.23 | 2.32 | 0.01 | 2.019 | 0.384 | 17.53 | 12.1 |
| 4.6 | 1.99 | 6.10 | 8.13 | 0.00 | 0.11 | 3.48 | 3.93 | -0.01 | 2.384 | 0.526 | 24.50 | 17.1 |
| 4.7 | 2.44 | 7.71 | 4.04 | 0.00 | 0.17 | 8.38 | 9.93 | 0.01 | 2.499 | 1.232 | 58.70 | 25.0 |
| 4.8 | 2.75 | 0.81 | 0.31 | 0.00 | 0.20 | 8.19 | 7.75 | 0.00 | 1.847 | 1.456 | 70.86 | 26.7 |
| 4.9 | 3.07 | -0.94 | -0.22 | -0.01 | 0.27 | 4.66 | 5.33 | 0.00 | 1.435 | 1.191 | 59.16 | 25.2 |
| 5.0 | 3.39 | 0.49 | 0.00 | 0.00 | 0.37 | 4.52 | 3.21 | -0.01 | 1.464 | 0.921 | 46.68 | 20.3 |
| 5.1 | 3.62 | 0.65 | 1.45 | 0.00 | 0.30 | 2.03 | 2.00 | 0.00 | 1.466 | 0.492 | 25.43 | 11.5 |
| 5.2 | 3.94 | 1.04 | 1.08 | 0.00 | 0.36 | 2.07 | 2.53 | 0.00 | 1.522 | 0.543 | 28.61 | 12.8 |
| 5.3 | 4.17 | 1.05 | 0.87 | 0.00 | 0.50 | 1.62 | 1.99 | 0.00 | 1.498 | 0.458 | 24.58 | 11.2 |
| 5.4 | 5.07 | 1.19 | 1.29 | 0.00 | 0.25 | 1.65 | 1.59 | 0.00 | 1.626 | 0.358 | 19.58 | 10.7 |
| 5.5 | 6.34 | 1.95 | 1.74 | 0.00 | 3.13 | 1.19 | 2.29 | 0.00 | 1.916 | 0.574 | 32.01 | 13.3 |
| 5.6 | 4.53 | 2.35 | 1.92 | 0.00 | 3.13 | 1.21 | 1.37 | 0.00 | 1.793 | 0.531 | 30.16 | 10.8 |
| 5.7 | 3.96 | 2.34 | 1.72 | 0.00 | 2.65 | 1.00 | 1.06 | 0.00 | 1.699 | 0.462 | 26.71 | 9.1 |
| 5.8 | 4.24 | 2.79 | 2.60 | 0.00 | 3.10 | 0.88 | 0.61 | 0.00 | 1.839 | 0.416 | 24.43 | 10.5 |
| 5.9 | 3.05 | 3.49 | 3.20 | 0.00 | 3.97 | 0.72 | 0.65 | 0.00 | 1.864 | 0.478 | 28.56 | 12.7 |
| 6.0 | 2.02 | 4.06 | 3.82 | 0.00 | 1.61 | 0.89 | 0.60 | 0.00 | 1.839 | 0.281 | 17.10 | 10.4 |
| 6.1 | 2.26 | 4.44 | 4.54 | 0.00 | 2.49 | 1.44 | 1.09 | 0.00 | 1.981 | 0.423 | 26.13 | 13.7 |
| 6.2 | 3.01 | 4.98 | 4.86 | 0.00 | 1.32 | 1.55 | 1.32 | 0.00 | 2.096 | 0.333 | 20.93 | 13.5 |
| 6.3 | 3.35 | 4.89 | 5.03 | 0.01 | 1.58 | 1.99 | 1.66 | 0.01 | 2.142 | 0.407 | 25.98 | 14.6 |
| 6.4 | 3.53 | 6.81 | 6.69 | 0.01 | 1.41 | 4.10 | 3.38 | 0.00 | 2.457 | 0.603 | 39.08 | 19.5 |
| 6.5 | 4.11 | 5.37 | 6.90 | 0.00 | 1.44 | 4.40 | 5.46 | 0.00 | 2.459 | 0.766 | 50.44 | 21.1 |
| 6.6 | 4.59 | 4.41 | 5.43 | 0.00 | 2.13 | 5.13 | 5.07 | -0.01 | 2.360 | 0.871 | 58.25 | 21.7 |
| 6.7 | 4.71 | -0.70 | -0.87 | 0.01 | 2.53 | 5.58 | 6.98 | -0.01 | 1.759 | 1.430 | 97.12 | 30.7 |
| 6.8 | 3.62 | 2.50 | 2.84 | 0.00 | 3.74 | 3.68 | 4.52 | 0.01 | 1.996 | 0.998 | 68.76 | 20.0 |
| 6.9 | 3.17 | 2.16 | 1.26 | 0.00 | 3.25 | 3.69 | 4.80 | 0.01 | 1.828 | 1.070 | 74.83 | 20.6 |
| 7.0 | 2.94 | 2.51 | 0.67 | 0.01 | 2.61 | 2.91 | 3.28 | 0.00 | 1.675 | 0.876 | 62.12 | 16.8 |
| 7.1 | 3.52 | 1.53 | 1.72 | 0.00 | 2.65 | 3.61 | 2.28 | 0.00 | 1.715 | 0.830 | 59.70 | 15.6 |
| 7.2 | 3.44 | 1.90 | 2.37 | -0.01 | 3.01 | 2.15 | 2.04 | 0.00 | 1.745 | 0.687 | 50.17 | 12.8 |
| 7.3 | 2.91 | 2.80 | 3.00 | 0.00 | 2.67 | 1.93 | 1.95 | 0.00 | 1.807 | 0.604 | 44.67 | 12.4 |
| 7.4 | 3.64 | 3.68 | 4.19 | 0.00 | 2.44 | 2.01 | 2.01 | 0.00 | 2.029 | 0.530 | 39.77 | 14.2 |
| 7.5 | 3.74 | 4.06 | 3.67 | 0.00 | 3.16 | 3.95 | 4.06 | 0.00 | 2.140 | 0.870 | 66.11 | 19.4 |
| 7.6 | 3.56 | 3.15 | 5.18 | 0.00 | 3.34 | 4.36 | 4.17 | 0.00 | 2.187 | 0.905 | 69.72 | 20.5 |
| 7.7 | 3.68 | 4.33 | 0.36 | 0.00 | 3.34 | 3.74 | 8.14 | 0.00 | 2.072 | 1.224 | 95.56 | 25.2 |
| 7.8 | 4.45 | 0.51 | -0.91 | 0.00 | 4.25 | 9.39 | 5.58 | 0.00 | 1.987 | 1.611 | 127.40 | 32.8 |
| 7.9 | 2.47 | -0.92 | -0.46 | 0.00 | 5.21 | 4.13 | 3.37 | 0.00 | 1.519 | 1.395 | 111.66 | 29.3 |
| 8.0 | 1.54 | -0.14 | 0.44 | 0.00 | 4.05 | 2.68 | 2.07 | 0.00 | 1.344 | 1.092 | 88.55 | 20.6 |
| 8.1 | 1.84 | 0.86 | 1.52 | 0.00 | 3.67 | 2.31 | 2.23 | 0.00 | 1.496 | 0.913 | 74.97 | 15.3 |
| 8.2 | 1.95 | 1.25 | 1.61 | -0.01 | 3.38 | 2.36 | 2.42 | 0.01 | 1.543 | 0.882 | 73.30 | 14.8 |
| 8.3 | 1.54 | 1.47 | 1.73 | 0.00 | 3.58 | 2.34 | 2.54 | 0.00 | 1.551 | 0.909 | 76.46 | 15.3 |
| 8.4 | 1.54 | 1.79 | 1.79 | 0.00 | 2.91 | 2.35 | 2.65 | 0.00 | 1.556 | 0.847 | 72.12 | 14.2 |
| 8.5 | 2.09 | 1.88 | 1.92 | 0.00 | 3.21 | 2.63 | 2.68 | -0.01 | 1.645 | 0.863 | 74.32 | 15.0 |
| 8.6 | 1.58 | 1.97 | 2.02 | 0.00 | 3.68 | 2.68 | 2.93 | 0.00 | 1.653 | 0.937 | 81.64 | 16.5 |
| 8.7 | 1.17 | 1.89 | 1.95 | 0.00 | 3.04 | 2.86 | 2.95 | 0.00 | 1.590 | 0.928 | 81.82 | 16.2 |
| 8.8 | 0.92 | 1.90 | 1.76 | 0.01 | 2.59 | 3.21 | 3.44 | 0.01 | 1.576 | 0.977 | 87.18 | 17.2 |
| 8.9 | 1.76 | 1.48 | 1.21 | 0.00 | 2.41 | 3.04 | 3.21 | -0.01 | 1.538 | 0.939 | 84.72 | 16.1 |
| 9.0 | 1.49 | 1.44 | 1.15 | 0.01 | 3.11 | 2.96 | 2.78 | 0.01 | 1.518 | 0.972 | 88.64 | 16.7 |
| 9.1 | 1.39 | 1.67 | 1.65 | 0.00 | 2.52 | 2.86 | 2.81 | 0.00 | 1.537 | 0.889 | 82.00 | 14.9 |
| 9.2 | 1.49 | 1.55 | 1.54 | 0.01 | 2.85 | 3.41 | 3.02 | 0.00 | 1.578 | 0.981 | 91.45 | 17.0 |
| 9.3 | 1.43 | 1.08 | 1.55 | 0.00 | 2.62 | 2.95 | 3.18 | -0.01 | 1.512 | 0.965 | 90.99 | 16.5 |
| 9.4 | 1.31 | 1.11 | 1.04 | 0.00 | 2.64 | 2.89 | 3.18 | 0.01 | 1.463 | 0.994 | 94.69 | 17.0 |
| 9.5 | 1.39 | 0.99 | 1.01 | 0.00 | 2.45 | 2.82 | 2.75 | 0.00 | 1.420 | 0.942 | 90.67 | 15.8 |
| 9.6 | 1.39 | 1.25 | 1.35 | 0.00 | 2.42 | 2.95 | 2.76 | 0.00 | 1.474 | 0.919 | 89.38 | 15.3 |
| 9.7 | 1.51 | 0.86 | 1.15 | 0.00 | 2.20 | 2.64 | 2.77 | 0.00 | 1.407 | 0.900 | 88.52 | 14.9 |
| 9.8 | 1.69 | 1.13 | 1.23 | -0.01 | 2.57 | 2.70 | 2.98 | 0.00 | 1.485 | 0.925 | 91.91 | 15.6 |
| 9.9 | 1.75 | 1.24 | 1.23 | 0.00 | 2.33 | 2.64 | 3.09 | 0.00 | 1.490 | 0.901 | 90.45 | 15.1 |
| 10.0 | 1.66 | 1.12 | 1.07 | 0.00 | 2.51 | 2.71 | 2.88 | 0.00 | 1.462 | 0.924 | 93.60 | 15.6 |
| 10.1 | 1.71 | 1.30 | 1.01 | 0.00 | 2.27 | 2.66 | 2.71 | -0.01 | 1.452 | 0.877 | 89.76 | 14.5 |
| 10.2 | 1.51 | 1.02 | 0.92 | 0.00 | 2.93 | 3.07 | 2.95 | 0.00 | 1.474 | 1.012 | 104.59 | 17.6 |
| 10.3 | 1.25 | 0.57 | 0.68 | 0.00 | 2.48 | 2.80 | 2.91 | 0.00 | 1.358 | 1.006 | 104.99 | 17.5 |
| 10.4 | 1.20 | 0.53 | 0.50 | 0.00 | 2.48 | 2.46 | 2.55 | 0.00 | 1.294 | 0.964 | 101.64 | 16.7 |
| 10.5 | 1.13 | 0.50 | 0.38 | 0.00 | 2.33 | 2.31 | 2.49 | 0.00 | 1.252 | 0.949 | 100.97 | 16.4 |
| 10.6 | 1.03 | 0.36 | 0.37 | 0.00 | 2.20 | 2.10 | 2.04 | 0.00 | 1.179 | 0.897 | 96.33 | 15.4 |
| 10.7 | 0.92 | 0.63 | 0.72 | 0.00 | 2.15 | 1.89 | 2.07 | -0.01 | 1.210 | 0.841 | 91.23 | 13.5 |
| 10.8 | 1.22 | 0.66 | 0.70 | 0.00 | 1.78 | 1.85 | 2.07 | 0.00 | 1.214 | 0.782 | 85.64 | 12.2 |
| 10.9 | 1.41 | 0.63 | 0.59 | 0.00 | 1.87 | 1.86 | 2.02 | 0.00 | 1.222 | 0.783 | 86.51 | 12.4 |
| 11.0 | 1.36 | 0.85 | 0.76 | 0.00 | 1.87 | 1.60 | 1.75 | 0.00 | 1.223 | 0.710 | 79.18 | 10.4 |
| 11.1 | 1.34 | 0.90 | 0.91 | 0.00 | 2.08 | 1.79 | 1.84 | 0.00 | 1.270 | 0.749 | 84.27 | 11.2 |
| 11.2 | 1.53 | 0.97 | 1.05 | 0.00 | 1.78 | 1.63 | 1.81 | 0.00 | 1.282 | 0.679 | 77.08 | 9.7 |
| 11.3 | 1.44 | 1.08 | 0.96 | 0.00 | 1.85 | 1.53 | 1.93 | 0.00 | 1.281 | 0.692 | 79.21 | 9.9 |
| 11.4 | 1.43 | 1.18 | 1.00 | 0.00 | 1.69 | 1.80 | 1.81 | 0.00 | 1.292 | 0.684 | 79.00 | 9.8 |
| 11.5 | 1.55 | 1.11 | 1.01 | 0.00 | 1.72 | 1.74 | 1.90 | 0.00 | 1.303 | 0.686 | 79.97 | 9.9 |
| 11.6 | 1.83 | 1.15 | 1.00 | 0.00 | 1.74 | 1.67 | 1.88 | 0.00 | 1.330 | 0.663 | 77.99 | 9.7 |
| 11.7 | 1.88 | 1.10 | 1.00 | 0.00 | 1.83 | 1.62 | 1.80 | 0.00 | 1.327 | 0.659 | 78.13 | 9.6 |
| 11.8 | 1.81 | 1.16 | 0.97 | 0.00 | 2.00 | 1.61 | 1.70 | 0.00 | 1.326 | 0.667 | 79.76 | 9.7 |
| 11.9 | 1.90 | 1.16 | 1.08 | 0.00 | 1.81 | 1.54 | 1.70 | 0.00 | 1.334 | 0.631 | 76.13 | 9.0 |
| 12.0 | 1.96 | 1.22 | 1.10 | 0.00 | 1.97 | 1.43 | 1.65 | 0.00 | 1.348 | 0.624 | 75.94 | 8.9 |
| 12.1 | 1.94 | 1.53 | 1.15 | 0.00 | 2.22 | 1.50 | 1.64 | 0.00 | 1.396 | 0.639 | 78.42 | 9.3 |
| 12.5 | 2.25 | 1.77 | 1.48 | 0.00 | 1.82 | 1.91 | 1.78 | 0.00 | 1.487 | 0.618 | 78.24 | 9.6 |
| 13.0 | 2.91 | 1.76 | 1.44 | 0.00 | 3.59 | 2.08 | 1.74 | 0.00 | 1.619 | 0.763 | 100.55 | 12.7 |
| 13.5 | 0.92 | 1.88 | 1.93 | 0.00 | 3.52 | 2.23 | 2.13 | 0.00 | 1.523 | 0.861 | 117.86 | 14.6 |
| 14.0 | 0.14 | 1.80 | 1.55 | 0.00 | 2.89 | 2.66 | 2.88 | 0.00 | 1.450 | 0.969 | 137.54 | 17.5 |
| 14.5 | 0.67 | 0.91 | 0.91 | 0.00 | 2.62 | 3.47 | 2.86 | 0.00 | 1.402 | 1.064 | 156.41 | 18.7 |
| 15.0 | 0.57 | 0.16 | 0.63 | 0.01 | 3.17 | 3.74 | 3.59 | 0.00 | 1.411 | 1.240 | 188.52 | 23.2 |
| 15.5 | 0.04 | -0.02 | -0.06 | 0.00 | 2.78 | 3.31 | 2.88 | 0.01 | 1.219 | 1.226 | 192.54 | 24.1 |
| 16.0 | -0.05 | -0.94 | -0.28 | 0.00 | 2.62 | 2.46 | 2.98 | 0.00 | 1.072 | 1.254 | 203.29 | 27.3 |
| 16.5 | -0.40 | -0.64 | -0.67 | 0.00 | 2.63 | 2.40 | 2.24 | 0.00 | 0.979 | 1.237 | 206.94 | 28.3 |
| 17.0 | -0.88 | -0.92 | -0.70 | 0.00 | 2.29 | 1.96 | 1.98 | 0.00 | 0.839 | 1.239 | 213.50 | 31.8 |
| 17.5 | -1.18 | -0.92 | -1.02 | 0.00 | 1.71 | 1.49 | 1.82 | 0.00 | 0.682 | 1.226 | 217.53 | 37.1 |
| 18.0 | -0.85 | -0.85 | -0.83 | 0.00 | 1.09 | 1.13 | 1.13 | 0.00 | 0.527 | 1.060 | 193.30 | 39.0 |
| 18.5 | -0.54 | -0.72 | -0.61 | 0.00 | 1.03 | 0.95 | 1.06 | 0.00 | 0.530 | 0.952 | 178.53 | 34.8 |
| 19.0 | -0.53 | -0.51 | -0.61 | 0.00 | 0.84 | 0.72 | 0.81 | 0.00 | 0.454 | 0.872 | 167.83 | 36.9 |
| 19.5 | -0.51 | -0.43 | -0.57 | 0.00 | 0.72 | 0.63 | 0.61 | 0.00 | 0.401 | 0.814 | 160.85 | 39.0 |

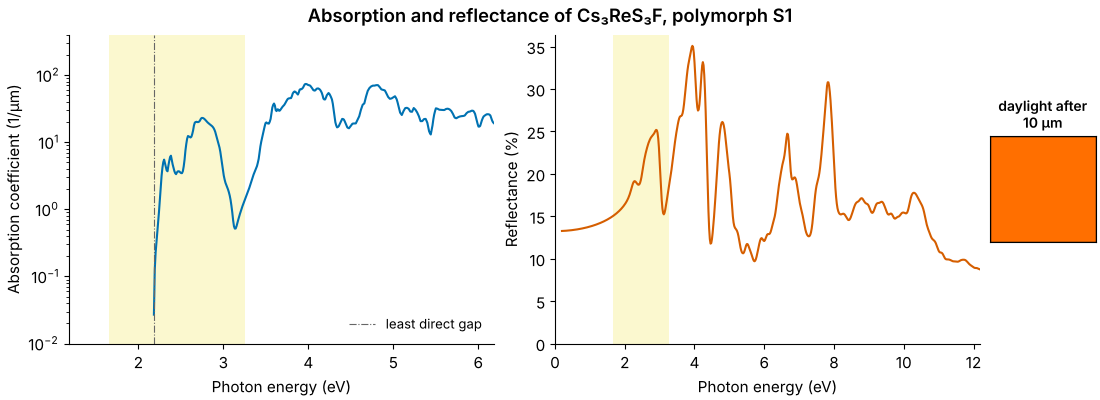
The absorption coefficient of the mean permittivity (left), and the reflectance face on as a mean over polarisations, smoothed by 0.05 eV (middle), moved up by 0.60 eV to HSE06's gap. Yellow marks the visible range. The square is the colour of daylight after 10 µm of the crystal, with no loss to reflection.

Daylight that has passed 10 µm of the crystal has the CIELAB coordinates L* 69, a* 63, b* 119, which is orange. With no shift it has L* 0, a* -1, b* -1, which is black. Daylight and the eye are the CIE's standards, D65 and the observer of 1931.

These are the most prominent peaks of the mean ε₂ between bands below 12 eV, after smoothing by 0.1 eV. The shares are those of the transitions within 0.25 eV of each, by the shells on which they start and end.

| Energy (eV) | ε₂ | Largest shares |
| --- | --- | --- |
| 2.72 | 3.10 | Re d → Re d 47%, S p → Re d 23% and Re d → S p 11% |
| 3.90 | 7.31 | S p → Re d 48%, Re d → Re d 18% and S p → S p 11% |
| 4.76 | 4.74 | S p → Re d 36% and S p → S p 9% |
| 5.60 | 1.77 | S p → Re d 25%, Re d → Re d 18% and F p → Re d 11% |
| 6.64 | 4.24 | S p → Re d 18%, Re d → Re d 14% and Re s → Re d 10% |
| 7.76 | 5.11 | S p → Cs d 19%, S p → Re d 17% and Re d → Re d 13% |


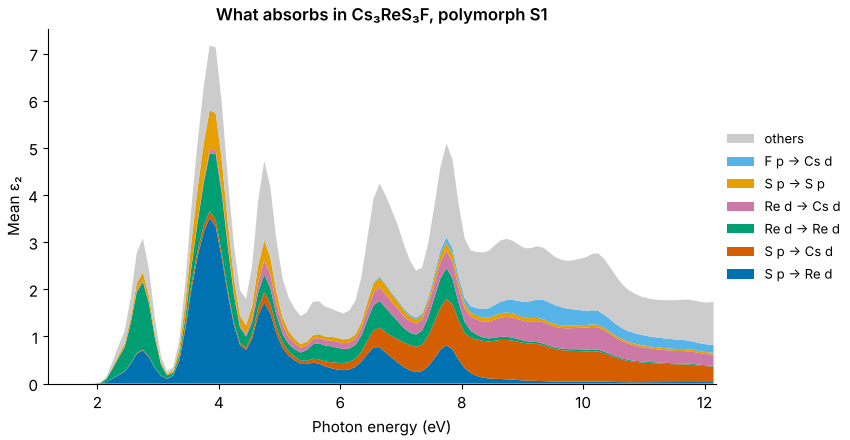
The mean ε₂, moved up by 0.60 eV to HSE06's gap, smoothed by 0.1 eV and split by the shells on which its transitions start and end. The shares are those at the coarser mesh's points, by the states' weights in the atoms' spheres.

#### Energy loss and films

A fast electron loses energy in proportion to −Im(1/ε), which peaks at a plasmon, where ε₁ passes through zero. A peak at which ε₁ stays far from zero comes from transitions between bands, and the main plasmon can lie above the range shown. Local fields, which are left out, move such peaks, and transitions above 30 eV count here only by their static part. The curve is highest near the end of its range, and isn't reliable there, since local fields can damp such a rise strongly and the calculated bands are running out.

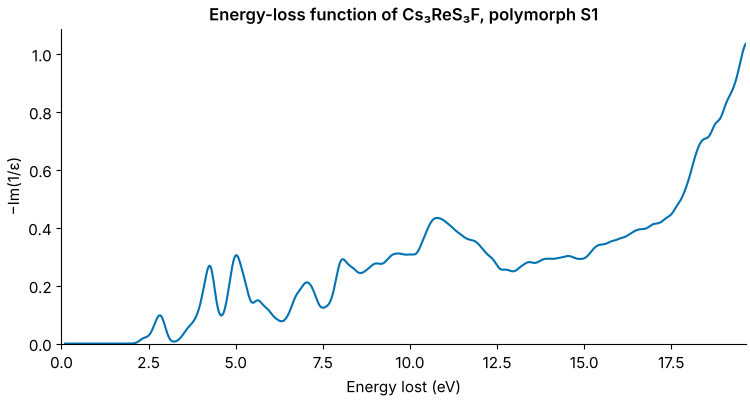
The loss function of the mean permittivity, as fast electrons would see it at small angles, moved up by 0.60 eV to HSE06's gap, smoothed by 0.1 eV.

| Peak (eV) | −Im(1/ε) | ε₁ there | ε₂ there |
| --- | --- | --- | --- |
| 4.26 | 0.27 | 0.33 | 2.90 |
| 5.02 | 0.31 | 1.03 | 2.65 |
| 10.78 | 0.43 | 0.82 | 1.90 |

A free-standing film of thickness d passes the share |(1 − r²) e^(iδ) / (1 − r² e^(2iδ))|² of the light, with r = (√ε − 1)/(√ε + 1) and δ = 2π √ε d/λ. The table gives it in %, for the mean permittivity.

| Wavelength (nm) | 50 nm | 200 nm | 1000 nm |
| --- | --- | --- | --- |
| 193 | 7.5 | 0.0 | 0.0 |
| 248 | 9.9 | 0.0 | 0.0 |
| 355 | 25.9 | 1.3 | 0.0 |
| 405 | 53.8 | 55.9 | 11.6 |
| 486 | 32.9 | 13.9 | 0.1 |
| 589 | 51.9 | 55.0 | 73.2 |
| 656 | 58.1 | 54.5 | 94.3 |
| 1064 | 78.4 | 82.9 | 89.6 |
| 1550 | 88.4 | 58.7 | 79.4 |
| 2500 | 95.2 | 64.3 | 70.5 |

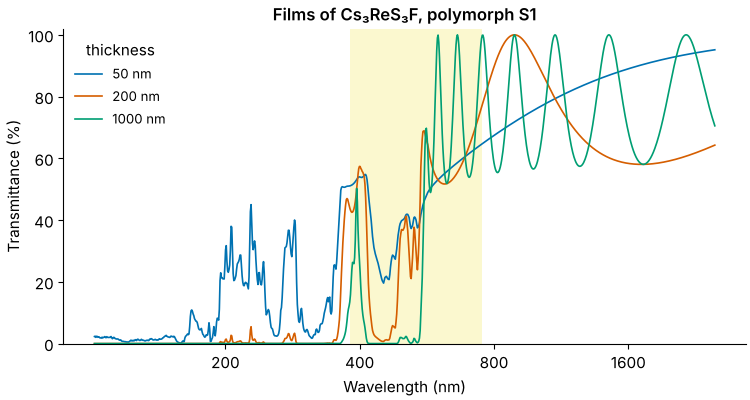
The transmittance of free-standing films of fine grains, with their interference fringes, moved up by 0.60 eV to HSE06's gap. Yellow marks the visible range.

#### Refractive index

Under the gap the principal indices are the roots of the tensor's eigenvalues, and the birefringence is the greatest less the least. The lattice's part, which lowers the index in the infrared, is left out.

| Wavelength (nm) | Least | Middle | Greatest | Mean | Birefringence |
| --- | --- | --- | --- | --- | --- |
| 656 | 2.254 | 2.267 | 2.445 | 2.322 | 0.192 |
| 1064 | 2.170 | 2.176 | 2.241 | 2.196 | 0.072 |
| 1550 | 2.148 | 2.153 | 2.200 | 2.167 | 0.052 |
| 2500 | 2.137 | 2.141 | 2.181 | 2.153 | 0.044 |
| 5000 | 2.132 | 2.136 | 2.172 | 2.147 | 0.040 |

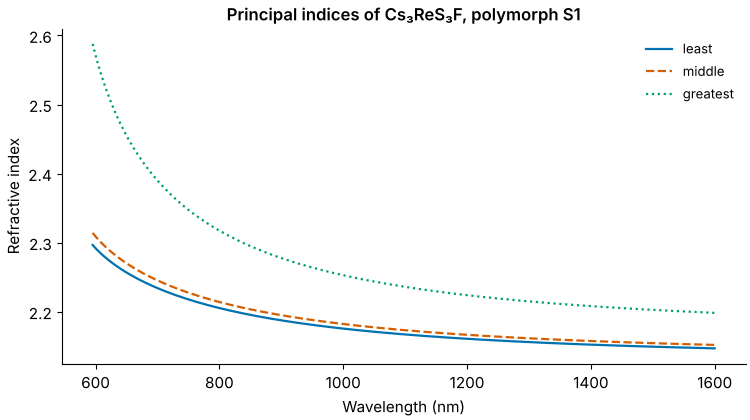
The three principal refractive indices where the crystal doesn't absorb by direct transitions, moved up by 0.60 eV to HSE06's gap. The lattice's part is left out.

Up to 1.64 eV the mean permittivity fits Sellmeier's form n² = 3.1226 + 1.4770 λ²/(λ² − 0.14836), with λ in µm, and misses by 3.7e-04 as a root mean square. From it come the group index, n − λ dn/dλ, and the dispersion of the group velocity, λ³/(2πc²) d²n/dλ². The lattice's part, which turns the dispersion negative in the infrared, is left out.

| Wavelength (nm) | Index | Group index | Dispersion (fs²/mm) |
| --- | --- | --- | --- |
| 1064 | 2.196 | 2.313 | 781 |
| 1550 | 2.167 | 2.215 | 425 |
| 2500 | 2.153 | 2.170 | 234 |

#### Excitons

The gap is indirect, so this is the exciton between the two band edges, and not the one that light makes directly. The band structure's run gave the edges' curvatures along x, y and z, as inverse masses in units of the free electron's: 0.262, 0.021, 0.000 for holes and 0.483, 0.934, 0.378 for electrons. Their means are 0.094 and 0.598, so the reduced mass is μ = 1/(0.094 + 0.598) = 1.444. With the electronic permittivity ε = 4.60, the hydrogen model binds an exciton by 13.606 eV × μ/ε² = 929 meV, at a radius of 0.529 Å × ε/μ = 1.7 Å. That radius is under 8 Å, the least at which the model is trusted here, so the number only says that the exciton is tightly bound.

#### As a solar absorber

A film of thickness d with a mirror behind it absorbs the share 1 − exp(−2αd) of each energy in the standard spectrum AM1.5G (ASTM G173, 1000 W/m²), which gives its short-circuit current J. Its dark current is taken as the emission of a perfect absorber with its gap of 2.0606 eV, without spin–orbit coupling, at 300 K: J₀ = 2πq (kT)³ (x² + 2x + 2) exp(−x)/(h³c²) = 4.31e-29 mA/cm², with q the electron's charge and x the gap over kT. So a weak edge lowers the current, and isn't allowed to raise the open-circuit voltage, V = kT ln(J/J₀ + 1)/q. The efficiency is the greatest power on the diode's curve, J × V × the fill factor, over the sunlight's. All the sunlight above the gap would give 13.3 mA/cm² and 21.5%, which is Shockley and Queisser's limit. Defects, reflection and transport are left out.

| Thickness (nm) | J (mA/cm²) | Share of the light above the gap (%) | V (V) | Fill factor | Efficiency (%) |
| --- | --- | --- | --- | --- | --- |
| 50 | 5.03 | 38 | 1.730 | 0.923 | 8.0 |
| 100 | 6.80 | 51 | 1.738 | 0.923 | 10.9 |
| 200 | 8.36 | 63 | 1.743 | 0.924 | 13.5 |
| 500 | 9.72 | 73 | 1.747 | 0.924 | 15.7 |
| 1000 | 10.24 | 77 | 1.749 | 0.924 | 16.5 |
| 2000 | 10.56 | 80 | 1.749 | 0.924 | 17.1 |
| 5000 | 10.79 | 81 | 1.750 | 0.924 | 17.4 |

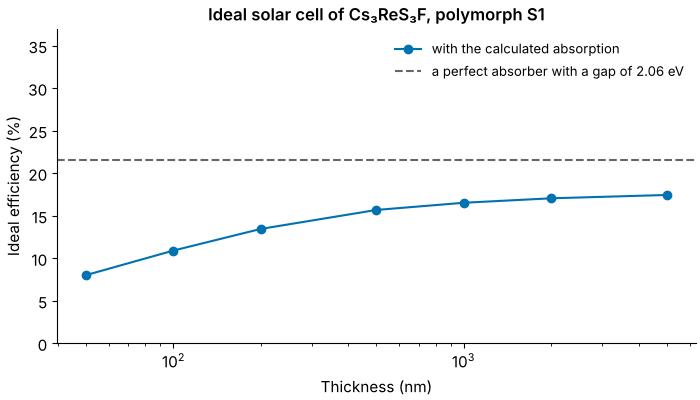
An ideal solar cell's efficiency against the film's thickness, with two passes of the light and a perfect absorber's dark current.

#### Error bars

Each value was found again from the coarser mesh's spectrum, and with the gap raised by its own error bar. Its error bar is the root of the sum of the two changes' squares. That covers the sampling of the Brillouin zone alone. The last column has each value with r²SCAN+rVV10's own gap, and so shows how much it hangs on the functional. Neither covers excitons, local fields or the lattice's motion.

|  | Finer mesh | Coarser mesh | Gap raised by its error bar | ± | With no shift |
| --- | --- | --- | --- | --- | --- |
| Mean electronic permittivity after the shift | 4.599 | 4.865 | 4.599 | 0.266 | 5.040 |
| Least principal permittivity | 4.537 | 4.780 | 4.537 | 0.243 | 4.929 |
| Greatest principal permittivity | 4.705 | 4.972 | 4.704 | 0.267 | 5.232 |
| Mean index at 1064 nm | 2.1958 | 2.2592 | 2.1956 | 0.0635 | 2.3408 |
| Birefringence at 1064 nm without local fields | 0.0716 | 0.0273 | 0.0715 | 0.0443 | 0.1576 |
| Energy at which absorption first reaches 1 per µm (eV) | 2.244 | 2.198 | 2.245 | 0.047 | 1.655 |
| Absorption 0.5 eV above the least direct gap (1/µm) | 20.19 | 17.01 | 20.19 | 3.18 | 15.48 |
| Absorption 1 eV above the least direct gap (1/µm) | 0.76 | 1.01 | 0.76 | 0.25 | 0.61 |
| Ideal solar efficiency of a 500 nm film (%) | 15.69 | 16.13 | 15.67 | 0.44 | 23.98 |
| Ideal solar efficiency of a 2 µm film (%) | 17.06 | 17.57 | 17.04 | 0.52 | 26.72 |
| Solar limit of a perfect absorber with the same gap (%) | 21.52 | 21.52 | 21.50 | 0.02 | 32.58 |
| Reflectance at 589 nm (%) | 17.11 | 18.06 | 17.10 | 0.95 | 23.92 |

The error bar of HSE06's gaps is the 0.0008 eV between its two meshes, and covers the mesh alone.

#### Limits

The least gap is 0.12 eV under the least direct one, and absorption between the two, which needs a phonon, is left out.

The shift rests on HSE06. Another hybrid can give another gap, which the error bars don't cover.

The exciton's radius is too small for the hydrogen model, so its binding is only a rough size.

Local fields differ between the axes, so they can change the birefringence by far more than its error bar here. A self-consistent response to a field includes them, and this spectrum doesn't.



Further known sources of error: the limited number of empty bands; the mesh of k-points or wave vectors.

## Carrier masses of Cs3ReS3F (S1)

The bands are VASP's, in r²SCAN, with a Hubbard U where the polymorph has one.

The values are those of state S1, which stands for the polymorph.

### The bands

The cell, in Å, is the one relaxed in r²SCAN+rVV10, with 32 atoms. Tensors below are in its Cartesian frame, directions in square brackets are the nearest short multiples of its vectors, within 8°, and k-points are fractions of its reciprocal vectors.

```
   -7.9396     0.0000     0.0023
    3.9680     0.0000    -8.3598
    0.0000   -14.9584     0.0000
```

The density was found in r²SCAN without spin–orbit coupling, in VASP, with plane waves to 500 eV on a 4×3×2 mesh. rVV10, which serves the forces, is left out.

VASP printed these iterations, with the energy, its change and the residuals:

```
       N       E                     dE             d eps       ncg     rms          rms(c)
DAV:   1    -0.693273768459E+03   -0.69327E+03   -0.78494E+00  5012   0.957E+00    0.314E+01
DAV:   2    -0.693254227045E+03    0.19541E-01   -0.94562E-01  7000   0.487E+00    0.200E+01
DAV:   3    -0.695092187360E+03   -0.18380E+01   -0.36056E+00  5324   0.650E+00    0.148E+01
DAV:   4    -0.692856433739E+03    0.22358E+01   -0.17057E+00  5600   0.449E+00    0.769E+00
DAV:   5    -0.693108385992E+03   -0.25195E+00   -0.76470E-01  5648   0.169E+00    0.551E+00
DAV:   6    -0.693111758570E+03   -0.33726E-02   -0.48494E-02  6936   0.704E-01    0.383E+00
DAV:   7    -0.693112332846E+03   -0.57428E-03   -0.13980E-02  5384   0.394E-01    0.181E+00
DAV:   8    -0.693107881662E+03    0.44512E-02   -0.76121E-03  6128   0.347E-01    0.438E-01
DAV:   9    -0.693108054485E+03   -0.17282E-03   -0.27141E-03  5416   0.155E-01    0.338E-01
DAV:  10    -0.693108037224E+03    0.17260E-04   -0.55628E-04  5136   0.647E-02    0.223E-01
DAV:  11    -0.693108052276E+03   -0.15052E-04   -0.67619E-05  3184   0.389E-02    0.217E-01
DAV:  12    -0.693108044815E+03    0.74615E-05   -0.29057E-05  2800   0.340E-02    0.232E-01
DAV:  13    -0.693108056674E+03   -0.11859E-04   -0.16348E-05  2800   0.195E-02    0.193E-01
DAV:  14    -0.693108054099E+03    0.25749E-05   -0.75156E-06  2800   0.172E-02
   1 F= -.69310805E+03 E0= -.69310805E+03  d E =-.719230E-12
```

Transport needs the bands' slopes within a few kT of each edge, which a uniform mesh smooths over where a valley is narrow. So the levels were found on a 6×6×4 mesh, and its spacing was then halved, up to three times, wherever a band bends sharply near an edge. That gave 80 distinct k-points, 60 of them on the uniform mesh. 8 valence and 8 conduction bands come within 1.2 eV of the edges, and BoltzTraP2 fitted each by a Fourier series that reaches 110 Å in real space. The density, the levels and the fit took 3233 s on 16 CPUs (Intel Xeon).

These are the levels in eV that VASP returned at those k-points, beginning with the nearest to either edge. V1 is the highest valence level and C1 the lowest conduction level.

| k | V3 | V2 | V1 | C1 | C2 | C3 |
| --- | --- | --- | --- | --- | --- | --- |
| (0.5, 0, 0) | 2.7659 | 2.8401 | 2.8467 | 4.5580 | 4.5662 | 4.6366 |
| (0.5, 0.5, 0) | 2.7659 | 2.8402 | 2.8467 | 4.5579 | 4.5662 | 4.6367 |
| (0.5, 0.167, 0) | 2.7680 | 2.8420 | 2.8466 | 4.5437 | 4.5755 | 4.6169 |
| (0.5, 0.333, 0) | 2.7680 | 2.8421 | 2.8466 | 4.5436 | 4.5756 | 4.6170 |
| (0.5, 0.167, 0.25) | 2.7681 | 2.8428 | 2.8461 | 4.5463 | 4.5772 | 4.6084 |
| (0.5, 0.333, 0.25) | 2.7681 | 2.8428 | 2.8461 | 4.5462 | 4.5773 | 4.6084 |
| (0.5, 0, 0.25) | 2.7665 | 2.8413 | 2.8460 | 4.5629 | 4.5676 | 4.6321 |
| (0.5, 0.5, 0.25) | 2.7665 | 2.8414 | 2.8460 | 4.5629 | 4.5675 | 4.6322 |
| (0, 0.417, 0) | 2.5952 | 2.6299 | 2.7238 | 4.3315 | 4.3913 | 4.5689 |
| (0.5, 0.167, 0.5) | 2.7671 | 2.8446 | 2.8446 | 4.5596 | 4.5596 | 4.6216 |
| (0.5, 0.333, 0.5) | 2.7671 | 2.8446 | 2.8446 | 4.5596 | 4.5596 | 4.6216 |
| (0, 0.333, 0) | 2.5989 | 2.6421 | 2.7130 | 4.3326 | 4.4416 | 4.5912 |
| (0.5, 0, 0.5) | 2.7672 | 2.8439 | 2.8439 | 4.5679 | 4.5679 | 4.6291 |
| (0.5, 0.5, 0.5) | 2.7671 | 2.8439 | 2.8439 | 4.5678 | 4.5678 | 4.6291 |
| (0, 0.5, 0) | 2.5963 | 2.6212 | 2.7281 | 4.3398 | 4.3633 | 4.5620 |
| (0, 0.417, 0.125) | 2.6023 | 2.6297 | 2.7221 | 4.3398 | 4.3947 | 4.5758 |
| (0.083, 0.417, 0) | 2.6138 | 2.6405 | 2.7370 | 4.3438 | 4.3807 | 4.5718 |
| (0.083, 0.5, 0) | 2.6138 | 2.6405 | 2.7370 | 4.3438 | 4.3807 | 4.5718 |
| (0, 0.5, 0.125) | 2.6116 | 2.6168 | 2.7259 | 4.3476 | 4.3671 | 4.5692 |
| (0.083, 0.417, 0.125) | 2.6235 | 2.6386 | 2.7351 | 4.3514 | 4.3844 | 4.5786 |
| (0.083, 0.5, 0.125) | 2.6235 | 2.6386 | 2.7351 | 4.3514 | 4.3844 | 4.5786 |
| (0.333, −0.167, 0.25) | 2.7228 | 2.8053 | 2.8222 | 4.5267 | 4.5900 | 4.6675 |
| (0.333, −0.167, 0) | 2.7360 | 2.7991 | 2.8218 | 4.5002 | 4.5885 | 4.6833 |
| (0.333, 0.333, 0) | 2.7670 | 2.7767 | 2.8210 | 4.4472 | 4.4746 | 4.6515 |
| (0.333, 0, 0) | 2.7435 | 2.7950 | 2.8202 | 4.4740 | 4.5894 | 4.6821 |
| (0.333, 0, 0.25) | 2.7314 | 2.8012 | 2.8202 | 4.5001 | 4.5855 | 4.6725 |
| (0.333, −0.333, 0) | 2.7435 | 2.7950 | 2.8202 | 4.4740 | 4.5895 | 4.6821 |
| (0.333, −0.333, 0.25) | 2.7314 | 2.8013 | 2.8202 | 4.5001 | 4.5856 | 4.6725 |
| (0.333, 0.167, 0) | 2.7574 | 2.7859 | 2.8193 | 4.4414 | 4.5391 | 4.6612 |
| (0.333, 0.5, 0) | 2.7574 | 2.7859 | 2.8193 | 4.4414 | 4.5392 | 4.6612 |
| (0, 0.167, 0) | 2.6048 | 2.6529 | 2.6953 | 4.3594 | 4.5261 | 4.6967 |
| (0.333, 0.167, 0.25) | 2.7486 | 2.7923 | 2.8171 | 4.4633 | 4.5354 | 4.6625 |
| (0.333, 0.5, 0.25) | 2.7486 | 2.7923 | 2.8171 | 4.4633 | 4.5355 | 4.6626 |
| (0.333, 0.333, 0.25) | 2.7587 | 2.7853 | 2.8168 | 4.4615 | 4.4815 | 4.6528 |
| (0.333, −0.167, 0.5) | 2.6969 | 2.8168 | 2.8168 | 4.5740 | 4.5740 | 4.6589 |
| (0.167, 0.333, 0) | 2.6592 | 2.6867 | 2.7599 | 4.3619 | 4.4228 | 4.5988 |
| (0.167, 0.5, 0) | 2.6593 | 2.6867 | 2.7599 | 4.3619 | 4.4228 | 4.5988 |
| (0.333, 0, 0.5) | 2.7074 | 2.8136 | 2.8136 | 4.5533 | 4.5533 | 4.6719 |
| (0.333, −0.333, 0.5) | 2.7074 | 2.8136 | 2.8136 | 4.5533 | 4.5533 | 4.6719 |
| (0, 0.5, 0.25) | 2.6055 | 2.6360 | 2.7189 | 4.3663 | 4.3766 | 4.5927 |
| (0, 0.333, 0.25) | 2.5947 | 2.6508 | 2.7096 | 4.3681 | 4.4478 | 4.6171 |
| (0.333, 0.167, 0.5) | 2.7296 | 2.8069 | 2.8069 | 4.5085 | 4.5085 | 4.6727 |
| (0.333, 0.5, 0.5) | 2.7296 | 2.8069 | 2.8069 | 4.5085 | 4.5085 | 4.6727 |
| (0.333, 0.333, 0.5) | 2.7415 | 2.8031 | 2.8031 | 4.4831 | 4.4831 | 4.6640 |
| (0.167, 0.167, 0) | 2.6600 | 2.7018 | 2.7446 | 4.3745 | 4.5173 | 4.6538 |
| (0.167, −0.333, 0) | 2.6600 | 2.7017 | 2.7446 | 4.3745 | 4.5174 | 4.6538 |
| (0, 0, 0) | 2.6001 | 2.6550 | 2.6943 | 4.3769 | 4.5460 | 4.7880 |
| (0.167, 0.333, 0.25) | 2.6608 | 2.6935 | 2.7538 | 4.3886 | 4.4313 | 4.6219 |
| (0.167, 0.5, 0.25) | 2.6608 | 2.6935 | 2.7538 | 4.3886 | 4.4314 | 4.6219 |
| (0, 0.5, 0.5) | 2.5786 | 2.6861 | 2.6861 | 4.3910 | 4.3910 | 4.7005 |
| (0, 0.167, 0.25) | 2.5809 | 2.6641 | 2.7013 | 4.4057 | 4.5347 | 4.7016 |
| (0.167, 0, 0) | 2.6530 | 2.7058 | 2.7421 | 4.4064 | 4.5574 | 4.7507 |
| (0.167, −0.167, 0) | 2.6530 | 2.7058 | 2.7421 | 4.4064 | 4.5574 | 4.7507 |
| (0.167, 0.167, 0.25) | 2.6458 | 2.7088 | 2.7463 | 4.4121 | 4.5192 | 4.6674 |
| (0.167, −0.333, 0.25) | 2.6458 | 2.7088 | 2.7463 | 4.4121 | 4.5192 | 4.6674 |
| (0, 0, 0.25) | 2.5700 | 2.6692 | 2.7014 | 4.4265 | 4.5591 | 4.7810 |
| (0, 0.25, 0.375) | 2.5707 | 2.6731 | 2.6991 | 4.4268 | 4.4898 | 4.6812 |
| (0.167, 0.333, 0.5) | 2.6372 | 2.7291 | 2.7291 | 4.4278 | 4.4278 | 4.7012 |
| (0.167, 0.5, 0.5) | 2.6372 | 2.7291 | 2.7291 | 4.4278 | 4.4278 | 4.7012 |
| (0, 0.333, 0.5) | 2.5665 | 2.6865 | 2.6865 | 4.4287 | 4.4287 | 4.7143 |
| (0.167, 0, 0.25) | 2.6287 | 2.7171 | 2.7465 | 4.4496 | 4.5664 | 4.7417 |
| (0.167, −0.167, 0.25) | 2.6287 | 2.7171 | 2.7465 | 4.4496 | 4.5664 | 4.7417 |
| (0.167, 0, 0.5) | 2.5871 | 2.7386 | 2.7386 | 4.5378 | 4.5378 | 4.7444 |
| (0.167, −0.167, 0.5) | 2.5871 | 2.7386 | 2.7386 | 4.5378 | 4.5378 | 4.7444 |
| (0.167, 0.167, 0.5) | 2.6130 | 2.7331 | 2.7331 | 4.4855 | 4.4855 | 4.7252 |
| (0.167, −0.333, 0.5) | 2.6130 | 2.7331 | 2.7331 | 4.4855 | 4.4855 | 4.7252 |
| (0.083, 0.167, 0.375) | 2.5811 | 2.6888 | 2.7112 | 4.4463 | 4.5154 | 4.7002 |
| (0.083, −0.25, 0.375) | 2.5811 | 2.6888 | 2.7112 | 4.4463 | 4.5155 | 4.7002 |
| (0, 0.167, 0.375) | 2.5588 | 2.6777 | 2.6993 | 4.4532 | 4.5284 | 4.7172 |
| (0.083, 0.083, 0.375) | 2.5696 | 2.6928 | 2.7123 | 4.4697 | 4.5456 | 4.7362 |
| (0.083, −0.167, 0.375) | 2.5696 | 2.6928 | 2.7123 | 4.4697 | 4.5456 | 4.7363 |
| (0, 0.25, 0.5) | 2.5529 | 2.6882 | 2.6882 | 4.4652 | 4.4652 | 4.7311 |
| (0.083, 0.083, 0.5) | 2.5482 | 2.7048 | 2.7048 | 4.5171 | 4.5171 | 4.7593 |
| (0.083, −0.167, 0.5) | 2.5482 | 2.7048 | 2.7048 | 4.5171 | 4.5171 | 4.7593 |
| (0, 0.083, 0.375) | 2.5489 | 2.6811 | 2.7003 | 4.4720 | 4.5512 | 4.7560 |
| (0.083, 0.167, 0.5) | 2.5621 | 2.7021 | 2.7021 | 4.4883 | 4.4883 | 4.7403 |
| (0.083, −0.25, 0.5) | 2.5621 | 2.7021 | 2.7021 | 4.4883 | 4.4883 | 4.7403 |
| (0, 0, 0.5) | 2.5218 | 2.6940 | 2.6940 | 4.5302 | 4.5302 | 4.7813 |
| (0, 0.083, 0.5) | 2.5262 | 2.6931 | 2.6931 | 4.5224 | 4.5224 | 4.7729 |
| (0, 0.167, 0.5) | 2.5379 | 2.6907 | 2.6907 | 4.4995 | 4.4995 | 4.7527 |

BoltzTraP2 returned 2.8467 eV for the valence band's top and 4.3300 eV for the conduction band's bottom. Their difference is a gap of 1.483 eV, against 1.461 eV in the run that relaxed the cell, which had rVV10 and other settings. A semilocal gap is too narrow, and a hybrid functional widens it by mixing in exact exchange. In separate runs in our DFT code, the dielectric-dependent hybrid of r²SCAN made this state's gap 1.472 eV wider than r²SCAN did, so for transport the two sides were moved that much further apart. That matters only for carriers that heat excites across it, and leaves the masses as they are.

A series can swing between its points, so 40 further k-points beside the edges were calculated and kept out of the fit:

| k | V1 calculated | V1 fitted | C1 calculated | C1 fitted |
| --- | --- | --- | --- | --- |
| (0.005, 0.15, −0.011) | 2.6949 | 2.6948 | 4.3620 | 4.3616 |
| (−0.026, 0.184, 0.028) | 2.6970 | 2.6972 | 4.3601 | 4.3598 |
| (−0.016, 0.215, −0.071) | 2.6988 | 2.6996 | 4.3562 | 4.3567 |
| (−0.068, 0.294, 0.057) | 2.7110 | 2.7125 | 4.3500 | 4.3492 |
| (0.005, 0.317, −0.011) | 2.7109 | 2.7112 | 4.3341 | 4.3341 |
| (−0.026, 0.351, 0.028) | 2.7148 | 2.7148 | 4.3335 | 4.3336 |
| (−0.016, 0.381, −0.071) | 2.7188 | 2.7187 | 4.3336 | 4.3333 |
| (−0.068, 0.46, 0.057) | 2.7312 | 2.7312 | 4.3393 | 4.3406 |
| (0.005, 0.483, −0.011) | 2.7279 | 2.7280 | 4.3393 | 4.3395 |
| (−0.026, −0.483, 0.028) | 2.7290 | 2.7290 | 4.3410 | 4.3406 |
| (−0.016, −0.452, −0.071) | 2.7268 | 2.7268 | 4.3391 | 4.3397 |
| (−0.068, −0.373, 0.057) | 2.7295 | 2.7294 | 4.3380 | 4.3393 |
| (0.171, 0.317, −0.011) | 2.7605 | 2.7606 | 4.3628 | 4.3632 |
| (0.14, 0.351, 0.028) | 2.7509 | 2.7509 | 4.3542 | 4.3550 |
| (0.15, 0.381, −0.071) | 2.7561 | 2.7564 | 4.3631 | 4.3607 |
| (0.099, 0.46, 0.057) | 2.7413 | 2.7413 | 4.3520 | 4.3492 |
| (0.171, 0.483, −0.011) | 2.7626 | 2.7627 | 4.3649 | 4.3638 |
| (0.14, −0.483, 0.028) | 2.7502 | 2.7502 | 4.3535 | 4.3547 |
| (0.15, −0.452, −0.071) | 2.7501 | 2.7505 | 4.3578 | 4.3594 |
| (0.099, −0.373, 0.057) | 2.7268 | 2.7273 | 4.3462 | 4.3475 |
| (−0.495, −0.017, −0.011) | 2.8467 | 2.8467 | 4.5547 | 4.5575 |
| (0.474, 0.017, 0.028) | 2.8465 | 2.8460 | 4.5430 | 4.5539 |
| (0.484, 0.048, −0.071) | 2.8466 | 2.8462 | 4.5435 | 4.5539 |
| (0.432, 0.127, 0.057) | 2.8433 | 2.8415 | 4.5021 | 4.5205 |
| (−0.495, −0.017, 0.239) | 2.8460 | 2.8460 | 4.5594 | 4.5621 |
| (0.474, 0.017, 0.278) | 2.8454 | 2.8452 | 4.5520 | 4.5603 |
| (0.484, 0.048, 0.179) | 2.8462 | 2.8460 | 4.5465 | 4.5561 |
| (0.432, 0.127, 0.307) | 2.8404 | 2.8397 | 4.5189 | 4.5322 |
| (−0.495, 0.15, −0.011) | 2.8465 | 2.8467 | 4.5464 | 4.5454 |
| (0.474, 0.184, 0.028) | 2.8467 | 2.8454 | 4.5274 | 4.5359 |
| (0.484, 0.215, −0.071) | 2.8468 | 2.8459 | 4.5366 | 4.5377 |
| (0.432, 0.294, 0.057) | 2.8433 | 2.8410 | 4.5064 | 4.5137 |
| (−0.495, 0.317, −0.011) | 2.8464 | 2.8467 | 4.5472 | 4.5437 |
| (0.474, 0.351, 0.028) | 2.8467 | 2.8454 | 4.5269 | 4.5364 |
| (0.484, 0.381, −0.071) | 2.8468 | 2.8460 | 4.5339 | 4.5429 |
| (0.432, 0.46, 0.057) | 2.8433 | 2.8416 | 4.5040 | 4.5230 |
| (−0.495, 0.483, −0.011) | 2.8467 | 2.8467 | 4.5579 | 4.5576 |
| (0.474, −0.483, 0.028) | 2.8465 | 2.8461 | 4.5447 | 4.5541 |
| (0.484, −0.452, −0.071) | 2.8466 | 2.8465 | 4.5583 | 4.5559 |
| (0.432, −0.373, 0.057) | 2.8442 | 2.8434 | 4.5380 | 4.5381 |

Over all the bands, weighted by how near each level is to its edge, the root mean square miss is 2.8 meV. The series overshoots the calculated edges by 2 meV at most.

### Valleys and band edges

A valley is a minimum of a band's distance from the gap. Minima with a barrier of under 15 meV between them count as one valley, which is placed at a point of symmetry if it holds one, and its depth is that of its lowest point. These lie within 0.3 eV of their edge. Copies are those that symmetry makes, less any that are joined in that way, and more copies or bands hold more carriers at the same energy.

| Carriers | k | Depth (eV) | Copies | Bands |
| --- | --- | --- | --- | --- |
| holes | (0.5, 0.5, 0) | 0.000 | 1 | 1 |
| holes | (0.5, 0, 0.5) | 0.001 | 1 | 1 |
| holes | (0.5, 0, 0.5) | 0.069 | 1 | 2 |
| electrons | (0, 0.5, 0) | 0.000 | 1 | 1 |
| electrons | (0, 0.5, 0) | 0.033 | 1 | 1 |
| electrons | (0, 0.5, 0) | 0.232 | 1 | 1 |
| electrons | (−0.483, 0.25, 0.25) | 0.273 | 2 | 1 |
| electrons | (0.5, 0.5, 0.5) | 0.289 | 1 | 1 |

The highest valence band is 0.16 eV wide among the calculated points, and the lowest conduction band 0.24 eV.

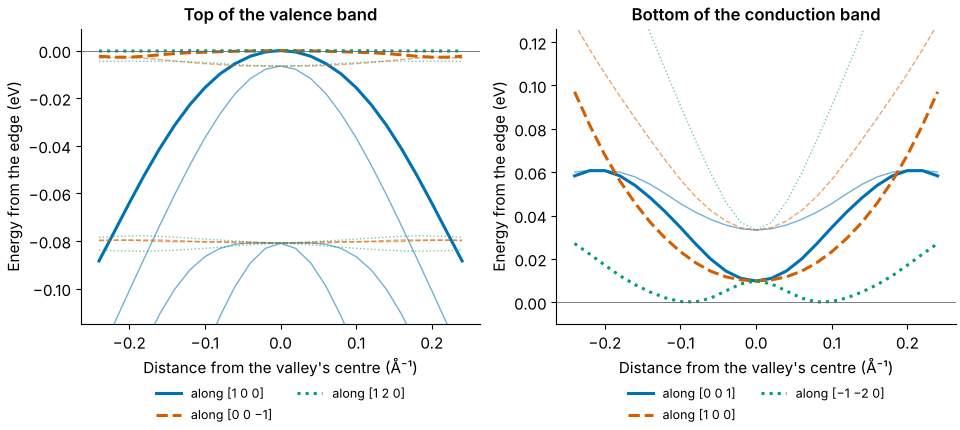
The interpolated bands of Cs3ReS3F (S1) near each edge, in r²SCAN, along the three principal axes of that side's conductivity. Thick lines are the band at the edge, and thin ones any of the next three that come into view. The two panels have their own scales.

The band at the holes' edge, in eV from that edge, through k = (0.5, 0.5, 0):

| Distance (Å⁻¹) | Along [1 0 0] | Along [0 0 −1] | Along [1 2 0] |
| --- | --- | --- | --- |
| −0.24 | −0.0884 | −0.0024 | −0.0002 |
| −0.22 | −0.0763 | −0.0028 | −0.0002 |
| −0.20 | −0.0641 | −0.0028 | −0.0002 |
| −0.18 | −0.0523 | −0.0024 | −0.0002 |
| −0.16 | −0.0413 | −0.0018 | −0.0002 |
| −0.14 | −0.0314 | −0.0013 | −0.0002 |
| −0.12 | −0.0228 | −0.0009 | −0.0001 |
| −0.10 | −0.0156 | −0.0007 | −0.0001 |
| −0.08 | −0.0098 | −0.0005 | −0.0001 |
| −0.06 | −0.0055 | −0.0003 | −0.0001 |
| −0.04 | −0.0024 | −0.0002 | −0.0001 |
| −0.02 | −0.0006 | −0.0001 | −0.0001 |
| 0.00 | 0.0000 | 0.0000 | 0.0000 |
| 0.02 | −0.0006 | −0.0001 | −0.0001 |
| 0.04 | −0.0024 | −0.0002 | −0.0001 |
| 0.06 | −0.0055 | −0.0003 | −0.0001 |
| 0.08 | −0.0098 | −0.0005 | −0.0001 |
| 0.10 | −0.0156 | −0.0007 | −0.0001 |
| 0.12 | −0.0228 | −0.0009 | −0.0001 |
| 0.14 | −0.0314 | −0.0013 | −0.0002 |
| 0.16 | −0.0413 | −0.0018 | −0.0002 |
| 0.18 | −0.0523 | −0.0024 | −0.0002 |
| 0.20 | −0.0641 | −0.0028 | −0.0002 |
| 0.22 | −0.0763 | −0.0028 | −0.0002 |
| 0.24 | −0.0884 | −0.0024 | −0.0002 |

Its rise is its mean move away from the gap at ±0.04 Å⁻¹, and a parabola has m/mₑ = 3.81 eV Å² × k² over that rise. These masses are the fitted series' at this one point, and the next section's average over all the warm carriers. A rise that is smaller than the fit's miss of 2.8 meV gives only a rough one.

| Along | Rise (meV) | Mass (mₑ) |
| --- | --- | --- |
| [1 0 0] | 2.40 | 2.5 |
| [0 0 −1] | 0.20 | flat |
| [1 2 0] | 0.10 | flat |

The band at the electrons' edge, in eV from that edge, through k = (0, 0.5, 0):

| Distance (Å⁻¹) | Along [0 0 1] | Along [1 0 0] | Along [−1 −2 0] |
| --- | --- | --- | --- |
| −0.24 | 0.0583 | 0.0971 | 0.0271 |
| −0.22 | 0.0607 | 0.0817 | 0.0222 |
| −0.20 | 0.0607 | 0.0679 | 0.0171 |
| −0.18 | 0.0583 | 0.0559 | 0.0122 |
| −0.16 | 0.0539 | 0.0457 | 0.0081 |
| −0.14 | 0.0482 | 0.0369 | 0.0047 |
| −0.12 | 0.0417 | 0.0295 | 0.0020 |
| −0.10 | 0.0345 | 0.0233 | 0.0003 |
| −0.08 | 0.0269 | 0.0182 | 0.0001 |
| −0.06 | 0.0199 | 0.0143 | 0.0019 |
| −0.04 | 0.0144 | 0.0117 | 0.0052 |
| −0.02 | 0.0110 | 0.0103 | 0.0085 |
| 0.00 | 0.0098 | 0.0098 | 0.0098 |
| 0.02 | 0.0110 | 0.0103 | 0.0085 |
| 0.04 | 0.0144 | 0.0117 | 0.0052 |
| 0.06 | 0.0199 | 0.0143 | 0.0019 |
| 0.08 | 0.0269 | 0.0182 | 0.0001 |
| 0.10 | 0.0345 | 0.0233 | 0.0003 |
| 0.12 | 0.0417 | 0.0295 | 0.0020 |
| 0.14 | 0.0482 | 0.0369 | 0.0047 |
| 0.16 | 0.0539 | 0.0457 | 0.0081 |
| 0.18 | 0.0583 | 0.0559 | 0.0122 |
| 0.20 | 0.0607 | 0.0679 | 0.0171 |
| 0.22 | 0.0607 | 0.0817 | 0.0222 |
| 0.24 | 0.0583 | 0.0971 | 0.0271 |

Its rises and masses are found in the same way. A rise that is smaller than the fit's miss gives only a rough mass.

| Along | Rise (meV) | Mass (mₑ) |
| --- | --- | --- |
| [0 0 1] | 4.60 | 1.3 |
| [1 0 0] | 1.90 | 3.2 |
| [−1 −2 0] | −4.60 | bends towards the gap |

### Effective masses

The mass that counts for conduction averages over every valley and band that the carriers occupy. With one time τ between collisions, σ = ne²τ/m, so the calculated σ/τ and n give the tensor 1/m without any knowledge of τ.

For holes at 300 K, BoltzTraP2 returned these densities and conductivities, with σ/τ in 10¹⁶ S/(m s):

| Fermi level into the band (eV) | Holes per cm³ | xx | xy | xz | yy | yz | zz |
| --- | --- | --- | --- | --- | --- | --- | --- |
| −0.290 | 1.34×10¹⁶ | 0.0186 | 0.0000 | 0.0000 | 0.0006 | 0.0000 | 0.0002 |
| −0.270 | 2.90×10¹⁶ | 0.0402 | 0.0000 | 0.0000 | 0.0013 | 0.0000 | 0.0004 |
| −0.250 | 6.28×10¹⁶ | 0.0872 | 0.0000 | 0.0000 | 0.0029 | 0.0000 | 0.0008 |
| −0.230 | 1.36×10¹⁷ | 0.1891 | 0.0000 | 0.0000 | 0.0063 | 0.0000 | 0.0017 |
| −0.210 | 2.95×10¹⁷ | 0.4098 | 0.0000 | −0.0001 | 0.0136 | 0.0000 | 0.0036 |
| −0.190 | 6.39×10¹⁷ | 0.8881 | 0.0000 | −0.0002 | 0.0294 | 0.0000 | 0.0078 |
| −0.170 | 1.38×10¹⁸ | 1.9240 | 0.0000 | −0.0005 | 0.0638 | 0.0000 | 0.0168 |
| −0.150 | 3.00×10¹⁸ | 4.1661 | 0.0000 | −0.0010 | 0.1381 | 0.0000 | 0.0364 |
| −0.130 | 6.48×10¹⁸ | 9.0097 | 0.0000 | −0.0021 | 0.2989 | 0.0000 | 0.0787 |
| −0.110 | 1.40×10¹⁹ | 19.4327 | 0.0000 | −0.0046 | 0.6453 | 0.0000 | 0.1700 |
| −0.090 | 3.00×10¹⁹ | 41.6748 | 0.0000 | −0.0099 | 1.3871 | 0.0000 | 0.3653 |
| −0.070 | 6.37×10¹⁹ | 88.3102 | 0.0000 | −0.0211 | 2.9535 | 0.0000 | 0.7774 |

Between those rows, the 1.0×10¹⁷ holes per cm³ of a net doping of 10¹⁷ have this σ/τ, in the same unit:

```
    0.138990     0.000000    -0.000033
    0.000000     0.004607     0.000000
   -0.000033     0.000000     0.001214
```

Dividing by ne²/mₑ = 0.2818, also in that unit, gives 1/m in 1/mₑ:

```
    0.49323     0.00000    -0.00012
    0.00000     0.01635     0.00000
   -0.00012     0.00000     0.00431
```

Its principal masses are 2.0 along [−1 0 0], over 30 along [0 0 −1] and over 30 along [−1 −2 0]. The conductivity mass of grains side by side is their harmonic mean, 5.84 mₑ. The Fermi level lies 0.238 eV from the edge, inside the gap, where one parabolic band of free electrons would hold 2.52×10¹⁵ per cm³. The density-of-states mass is therefore (1.00×10¹⁷/2.52×10¹⁵)^(2/3) = 11.6 mₑ.

With four different tenths of the k-points left out of the fit, though never the two at the edges, the conductivity mass is 5.824, 5.850, 5.843 and 5.832. Its largest change, 0.013 mₑ, is taken as the error from the sampling.

For electrons at 300 K, BoltzTraP2 returned these densities and conductivities, with σ/τ in 10¹⁶ S/(m s):

| Fermi level into the band (eV) | Electrons per cm³ | xx | xy | xz | yy | yz | zz |
| --- | --- | --- | --- | --- | --- | --- | --- |
| −0.245 | 1.07×10¹⁶ | 0.0123 | 0.0000 | 0.0000 | 0.0176 | 0.0000 | 0.0071 |
| −0.225 | 2.31×10¹⁶ | 0.0267 | 0.0000 | 0.0000 | 0.0381 | 0.0000 | 0.0153 |
| −0.205 | 5.01×10¹⁶ | 0.0580 | 0.0000 | 0.0000 | 0.0826 | 0.0000 | 0.0332 |
| −0.185 | 1.09×10¹⁷ | 0.1256 | 0.0000 | 0.0000 | 0.1791 | 0.0000 | 0.0720 |
| −0.165 | 2.35×10¹⁷ | 0.2722 | 0.0000 | 0.0000 | 0.3881 | 0.0000 | 0.1560 |
| −0.145 | 5.10×10¹⁷ | 0.5897 | 0.0000 | 0.0000 | 0.8407 | 0.0000 | 0.3381 |
| −0.125 | 1.10×10¹⁸ | 1.2765 | 0.0000 | −0.0001 | 1.8193 | 0.0000 | 0.7319 |
| −0.105 | 2.39×10¹⁸ | 2.7586 | 0.0000 | −0.0002 | 3.9296 | 0.0000 | 1.5824 |
| −0.085 | 5.14×10¹⁸ | 5.9408 | 0.0000 | −0.0004 | 8.4534 | 0.0000 | 3.4111 |
| −0.065 | 1.10×10¹⁹ | 12.7003 | 0.0000 | −0.0008 | 18.0300 | 0.0000 | 7.3078 |
| −0.045 | 2.32×10¹⁹ | 26.7521 | 0.0000 | −0.0015 | 37.7935 | 0.0000 | 15.4627 |
| −0.025 | 4.77×10¹⁹ | 54.7949 | 0.0000 | −0.0027 | 76.6393 | 0.0000 | 31.9649 |
| −0.005 | 9.37×10¹⁹ | 107.0540 | 0.0000 | −0.0043 | 146.8560 | 0.0000 | 63.5568 |

Between those rows, the 1.0×10¹⁷ electrons per cm³ of a net doping of 10¹⁷ have this σ/τ, in the same unit:

```
    0.1157     0.0000     0.0000
    0.0000     0.1649     0.0000
    0.0000     0.0000     0.0663
```

Dividing by ne²/mₑ = 0.2818, also in that unit, gives 1/m in 1/mₑ:

```
    0.410     0.000     0.000
    0.000     0.585     0.000
    0.000     0.000     0.235
```

Its principal masses are 1.7 along [0 0 −1], 2.4 along [−1 0 0] and 4.3 along [−1 −2 0]. The conductivity mass of grains side by side is their harmonic mean, 2.44 mₑ. The Fermi level lies 0.187 eV from the edge, inside the gap, where one parabolic band of free electrons would hold 1.79×10¹⁶ per cm³. The density-of-states mass is therefore (1.00×10¹⁷/1.79×10¹⁶)^(2/3) = 3.15 mₑ.

With four different tenths of the k-points left out of the fit, though never the two at the edges, the conductivity mass is 2.428, 2.425, 2.416 and 2.448. Its largest change, 0.021 mₑ, is taken as the error from the sampling. BoltzTraP2's four fits and sums, for both carriers, took 11 s on 4 CPUs (AMD EPYC).

Hotter carriers reach further from the edge, where a band is no longer a parabola and other valleys begin:

| Carriers | T (K) | Lightest | Middle | Heaviest | Conductivity mass | Density-of-states mass |
| --- | --- | --- | --- | --- | --- | --- |
| holes | 300 | 2.03 | over 30 | over 30 | 5.84 | 11.6 |
| holes | 600 | 2.46 | over 30 | over 30 | 6.94 | 8.49 |
| holes | 900 | 3.03 | over 30 | over 30 | 8.39 | 7.10 |
| electrons | 300 | 1.71 | 2.44 | 4.25 | 2.44 | 3.15 |
| electrons | 600 | 2.64 | 2.97 | 4.64 | 3.22 | 3.30 |
| electrons | 900 | 3.85 | 3.86 | 6.05 | 4.39 | 3.33 |

### The undoped crystal

A band holds carriers as N = 2(m kT/2πħ²)^(3/2) levels at its edge would, with m the density-of-states mass above. Heat then excites nᵢ = √(N_c N_v) exp(−E_g/2kT) of each kind. The gap is 1.483 + 1.472 = 2.955 eV, with the correction from the dielectric-dependent hybrid of r²SCAN, and is kept at its value for atoms at rest. Hybrids differ in how much exact exchange they mix in, and so in the gap. In the calculation of this polymorph's optics, HSE06 widens it by 2.061 − 1.462 = 0.599 eV. That would multiply nᵢ at 300 K by exp((1.472 − 0.599) eV/2kT), which is about 2.2×10⁷, and shows how uncertain nᵢ is.

| T (K) | N_c (per cm³) | N_v (per cm³) | E_g/2kT | nᵢ (per cm³) | Fermi level above the valence top (eV) |
| --- | --- | --- | --- | --- | --- |
| 300 | 1.40×10²⁰ | 9.94×10²⁰ | 57.16 | 5.62×10⁻⁵ | 1.503 |
| 600 | 4.26×10²⁰ | 1.76×10²¹ | 28.58 | 3.35×10⁸ | 1.514 |
| 900 | 7.94×10²⁰ | 2.47×10²¹ | 19.05 | 7.44×10¹² | 1.522 |

### The Hall effect

With one kind of carrier alone, a Hall measurement gives n/r in place of the carriers' density n. With one time between collisions, the factor r is 1 for a single parabolic band, and departs from it where bands are warped or where light and heavy carriers conduct together. The sums were taken on a mesh of 75×63×33. For each carrier, S is the sum of v²(−∂f/∂E) along an axis, in 1/mₑ, and A is that of the slopes times the band's curvature in the plane of two axes, in 1/mₑ². For a field along axis 3, r₃ = A₁₂/(S₁S₂), and likewise for the others. None is given where the carriers would have to move along an axis with a mass over 3, since they would hop. A time that changes with energy would raise r. The fit and these sums took 6 s on 16 CPUs (AMD EPYC).

For electrons, axes 1, 2 and 3 lie along [0 0 −1], [−1 0 0] and [1 2 0].

| T (K) | Per cm³ | S₁ | S₂ | S₃ | A₂₃ | A₁₃ | A₁₂ | r₃ |
| --- | --- | --- | --- | --- | --- | --- | --- | --- |
| 300 | 10¹⁷ | 0.5853 | 0.4104 | 0.2353 | 0.09857 | 0.04306 | 0.2506 | 1.04 |
| 300 | 10¹⁹ | 0.5821 | 0.4098 | 0.2358 | 0.09847 | 0.04114 | 0.2490 | 1.04 |
| 300 | 10²⁰ | 0.5545 | 0.4053 | 0.2412 | 0.09844 | 0.02551 | 0.2358 | 1.05 |
| 600 | 10¹⁷ | 0.3794 | 0.3373 | 0.2157 | 0.07946 | −0.01652 | 0.1576 | 1.23 |
| 600 | 10¹⁹ | 0.3779 | 0.3367 | 0.2155 | 0.07932 | −0.01697 | 0.1568 | 1.23 |
| 600 | 10²⁰ | 0.3638 | 0.3315 | 0.2139 | 0.07794 | −0.02083 | 0.1505 | 1.25 |
| 900 | 10¹⁷ | 0.2589 | 0.2600 | 0.1652 | 0.05636 | −0.02187 | 0.09940 | 1.48 |
| 900 | 10¹⁹ | 0.2580 | 0.2595 | 0.1649 | 0.05621 | −0.02197 | 0.09898 | 1.48 |
| 900 | 10²⁰ | 0.2500 | 0.2549 | 0.1621 | 0.05485 | −0.02275 | 0.09519 | 1.49 |

### Limits

A mass's error bar is its largest change when a tenth of the k-points is left out of the fit. That covers the sampling alone, and not the functional or the model. Along [−1 −2 0] the electrons' mass is over 3, so their motion that way would be by hopping, and band transport's values along it aren't to be believed. Two of the holes' bands meet within 0.1 eV of the edge. The series rounds such a crossing, which can move the mass by more than its error bar. Two of the electrons' bands meet within 0.1 eV of the edge. The series rounds such a crossing, which can move the mass by more than its error bar. Spin–orbit coupling is left out of S1, though heavy elements make up much of a band edge in the run that relaxed the cell, so that side's mass is uncertain. No Boltzmann mobility is given for holes. The holes' conductivity mass is over 3 electron masses, so they would go only about an atomic spacing between collisions, and band transport doesn't describe them. No Boltzmann mobility is given for electrons. It would need the static permittivity and the elastic constants of this cell from DFT. Whether the crystal can be doped is a question for its defects.

## Thermoelectric transport in Cs3ReS3F (S1)

The bands are VASP's, in r²SCAN, with a Hubbard U where the polymorph has one.

The values are those of state S1, which stands for the polymorph. The bands, and any rates of scattering, are those of the calculation of the carriers.

### From the bands alone

The Seebeck coefficient S is the mean entropy that a carrier takes with it, over its charge. It depends on how the time between collisions changes with energy, and not on its size, so with few carriers, all of one kind, the bands nearly settle it. Rigid bands are filled to each doping. Two simple models show how much it hangs on the scattering: one time for all carriers, and a rate in proportion to the density of states, as sound waves give. σ/τ is the conductivity for each second of that one time. A mean S is tr(σS)/tr σ, in which each direction counts by its conductivity, so off-diagonal terms can put it outside the three entries shown. The second model's rate can turn the sign of S, which is that model's doing and no prediction. Where heat excites about as many carriers as the doping gives, electrons and holes cancel in S, which then hangs on the gap and on the ratio of their times.

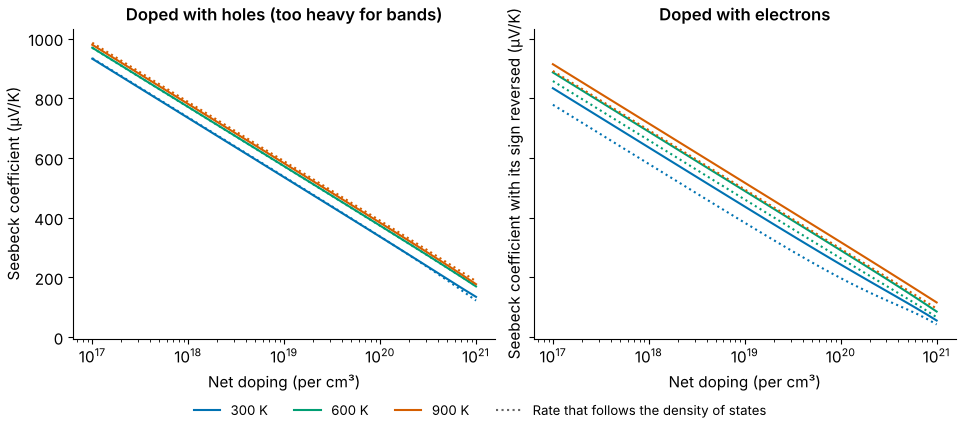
The Seebeck coefficient of Cs3ReS3F (S1) from its bands alone, for grains side by side. Solid lines give every carrier the same time between collisions, and dotted ones a rate of scattering in proportion to the density of states. Where the carriers are too heavy for bands, the values are only formal.

With holes, which are too heavy for band transport, so that these are formal values, BoltzTraP2's sums give the following, with S in μV/K:

| T (K) | Net doping per cm³ | Fermi level into the band (eV) | S xx | S yy | S zz | Mean S | Mean S in the second model | σ/τ (S/(m s)) |
| --- | --- | --- | --- | --- | --- | --- | --- | --- |
| 300 | 10¹⁷ | −0.238 | +930 | +977 | +987 | +932 | +934 | 4.83×10¹⁴ |
| 300 | 3×10¹⁷ | −0.210 | +836 | +882 | +893 | +838 | +840 | 1.45×10¹⁵ |
| 300 | 10¹⁸ | −0.178 | +732 | +778 | +789 | +734 | +736 | 4.83×10¹⁵ |
| 300 | 3×10¹⁸ | −0.150 | +637 | +684 | +694 | +639 | +641 | 1.45×10¹⁶ |
| 300 | 10¹⁹ | −0.119 | +533 | +580 | +591 | +535 | +537 | 4.83×10¹⁶ |
| 300 | 3×10¹⁹ | −0.090 | +439 | +485 | +496 | +441 | +442 | 1.45×10¹⁷ |
| 300 | 10²⁰ | −0.058 | +334 | +382 | +394 | +336 | +337 | 4.81×10¹⁷ |
| 300 | 3×10²⁰ | −0.026 | +238 | +288 | +302 | +240 | +238 | 1.43×10¹⁸ |
| 300 | 10²¹ | +0.019 | +132 | +187 | +208 | +135 | +123 | 4.59×10¹⁸ |
| 600 | 10¹⁷ | −0.505 | +966 | +1016 | +1034 | +969 | +969 | 4.06×10¹⁴ |
| 600 | 3×10¹⁷ | −0.449 | +871 | +921 | +939 | +875 | +874 | 1.22×10¹⁵ |
| 600 | 10¹⁸ | −0.386 | +768 | +817 | +835 | +771 | +770 | 4.06×10¹⁵ |
| 600 | 3×10¹⁸ | −0.329 | +673 | +723 | +741 | +676 | +676 | 1.22×10¹⁶ |
| 600 | 10¹⁹ | −0.267 | +569 | +619 | +637 | +572 | +572 | 4.06×10¹⁶ |
| 600 | 3×10¹⁹ | −0.210 | +474 | +524 | +542 | +478 | +477 | 1.22×10¹⁷ |
| 600 | 10²⁰ | −0.146 | +370 | +420 | +438 | +373 | +373 | 4.04×10¹⁷ |
| 600 | 3×10²⁰ | −0.086 | +274 | +324 | +342 | +278 | +277 | 1.20×10¹⁸ |
| 600 | 10²¹ | −0.012 | +166 | +214 | +232 | +170 | +171 | 3.79×10¹⁸ |
| 900 | 10¹⁷ | −0.784 | +976 | +1015 | +1033 | +979 | +986 | 3.36×10¹⁴ |
| 900 | 3×10¹⁷ | −0.699 | +881 | +920 | +939 | +884 | +891 | 1.01×10¹⁵ |
| 900 | 10¹⁸ | −0.606 | +777 | +816 | +835 | +781 | +787 | 3.36×10¹⁵ |
| 900 | 3×10¹⁸ | −0.520 | +683 | +722 | +740 | +686 | +693 | 1.01×10¹⁶ |
| 900 | 10¹⁹ | −0.427 | +579 | +618 | +636 | +582 | +589 | 3.36×10¹⁶ |
| 900 | 3×10¹⁹ | −0.341 | +484 | +523 | +541 | +487 | +494 | 1.01×10¹⁷ |
| 900 | 10²⁰ | −0.247 | +380 | +419 | +437 | +383 | +390 | 3.34×10¹⁷ |
| 900 | 3×10²⁰ | −0.158 | +284 | +322 | +341 | +287 | +294 | 9.85×10¹⁷ |
| 900 | 10²¹ | −0.052 | +174 | +211 | +230 | +177 | +187 | 3.10×10¹⁸ |

With four different tenths of the k-points left out of the fit, the mean S at 300 K and 10¹⁹ holes per cm³ is +535.3, +535.5, +535.3 and +535.0.

With electrons, BoltzTraP2's sums give the following, with S in μV/K:

| T (K) | Net doping per cm³ | Fermi level into the band (eV) | S xx | S yy | S zz | Mean S | Mean S in the second model | σ/τ (S/(m s)) |
| --- | --- | --- | --- | --- | --- | --- | --- | --- |
| 300 | 10¹⁷ | −0.187 | −842 | −815 | −865 | −834 | −778 | 1.16×10¹⁵ |
| 300 | 3×10¹⁷ | −0.159 | −748 | −720 | −770 | −739 | −684 | 3.47×10¹⁵ |
| 300 | 10¹⁸ | −0.128 | −644 | −616 | −666 | −635 | −580 | 1.16×10¹⁶ |
| 300 | 3×10¹⁸ | −0.099 | −549 | −522 | −572 | −541 | −486 | 3.47×10¹⁶ |
| 300 | 10¹⁹ | −0.068 | −446 | −418 | −468 | −437 | −383 | 1.15×10¹⁷ |
| 300 | 3×10¹⁹ | −0.038 | −353 | −325 | −375 | −344 | −292 | 3.44×10¹⁷ |
| 300 | 10²⁰ | −0.003 | −253 | −223 | −273 | −243 | −198 | 1.13×10¹⁸ |
| 300 | 3×10²⁰ | +0.036 | −164 | −134 | −180 | −155 | −123 | 3.24×10¹⁸ |
| 300 | 10²¹ | +0.103 | −67 | −37 | −66 | −56 | −43 | 9.03×10¹⁸ |
| 600 | 10¹⁷ | −0.432 | −897 | −869 | −901 | −886 | −858 | 8.76×10¹⁴ |
| 600 | 3×10¹⁷ | −0.375 | −802 | −774 | −807 | −792 | −763 | 2.63×10¹⁵ |
| 600 | 10¹⁸ | −0.313 | −699 | −670 | −703 | −688 | −659 | 8.76×10¹⁵ |
| 600 | 3×10¹⁸ | −0.256 | −604 | −576 | −608 | −593 | −565 | 2.63×10¹⁶ |
| 600 | 10¹⁹ | −0.194 | −500 | −472 | −504 | −490 | −461 | 8.74×10¹⁶ |
| 600 | 3×10¹⁹ | −0.136 | −405 | −377 | −409 | −395 | −367 | 2.61×10¹⁷ |
| 600 | 10²⁰ | −0.071 | −301 | −273 | −304 | −291 | −264 | 8.54×10¹⁷ |
| 600 | 3×10²⁰ | −0.006 | −206 | −178 | −206 | −195 | −171 | 2.43×10¹⁸ |
| 600 | 10²¹ | +0.084 | −97 | −70 | −90 | −86 | −67 | 6.52×10¹⁸ |
| 900 | 10¹⁷ | −0.696 | −924 | −901 | −917 | −914 | −892 | 6.43×10¹⁴ |
| 900 | 3×10¹⁷ | −0.611 | −830 | −807 | −823 | −819 | −797 | 1.93×10¹⁵ |
| 900 | 10¹⁸ | −0.518 | −726 | −703 | −719 | −716 | −693 | 6.42×10¹⁵ |
| 900 | 3×10¹⁸ | −0.433 | −631 | −608 | −624 | −621 | −598 | 1.93×10¹⁶ |
| 900 | 10¹⁹ | −0.339 | −527 | −505 | −520 | −517 | −495 | 6.41×10¹⁶ |
| 900 | 3×10¹⁹ | −0.253 | −433 | −410 | −425 | −422 | −400 | 1.91×10¹⁷ |
| 900 | 10²⁰ | −0.157 | −329 | −306 | −321 | −318 | −296 | 6.26×10¹⁷ |
| 900 | 3×10²⁰ | −0.065 | −233 | −211 | −223 | −223 | −201 | 1.78×10¹⁸ |
| 900 | 10²¹ | +0.051 | −127 | −107 | −111 | −116 | −96 | 4.88×10¹⁸ |

With four different tenths of the k-points left out of the fit, the mean S at 300 K and 10¹⁹ electrons per cm³ is −437.1, −436.0, −437.5 and −437.8.

### Limits

The error bar on a Seebeck coefficient from the bands alone is its largest change when a tenth of the k-points is left out of the fit. That covers the sampling alone, and not the functional or the model. Along [−1 −2 0] the electrons' mass is over 3, so their motion that way would be by hopping, and band transport's values along it aren't to be believed. Two of the holes' bands meet within 0.1 eV of the edge. The series rounds such a crossing, which can move the mass by more than its error bar. Two of the electrons' bands meet within 0.1 eV of the edge. The series rounds such a crossing, which can move the mass by more than its error bar. Spin–orbit coupling is left out of S1, though heavy elements make up much of a band edge in the run that relaxed the cell, so that side's mass is uncertain. No power factor is given for holes. The holes' conductivity mass is over 3 electron masses, so they would go only about an atomic spacing between collisions, and band transport doesn't describe them. No power factor is given for electrons. It would need the static permittivity and the elastic constants of this cell from DFT. The holes are so heavy that they may hop, and the Seebeck coefficient of a band then doesn't apply. The bands are taken as rigid, and as they are at 0 K. Whether the crystal can be doped so far, or survives these temperatures, isn't decided here.
